# Simulated properties of Nb5Ag3Cl28, polymorph S3

The nominal charges in Nb5Ag3Cl28 are Nb +5, Ag +1 and Cl -1. A structure search gave the polymorphs and their orderings their names. “The learned potential” is the interatomic potential of that search. These logs supplement a report on the compound, whose other calculations supply the inputs that aren't derived here.

S3, an ordered state, as relaxed in r²SCAN+rVV10 with no U, in fractional coordinates:
P1; a 6.308, b 9.299, c 15.827, α 84.2, β 89.9, γ 89.7
Nb 0.896 0.492 0.304
Nb 0.386 0.003 0.076
Nb 0.894 0.611 0.882
Nb 0.411 0.869 0.528
Nb 0.895 0.296 0.731
Ag 0.897 0.194 0.476
Ag 0.384 0.142 0.333
Ag 0.884 0.230 0.126
Cl 0.734 0.489 0.437
Cl 0.499 0.254 0.079
Cl 0.245 0.775 0.085
Cl 0.674 0.928 0.161
Cl 0.078 0.447 0.177
Cl 0.192 0.044 0.209
Cl 0.738 0.078 0.737
Cl 0.047 0.553 0.741
Cl 0.055 0.828 0.868
Cl 0.568 0.868 0.391
Cl 0.519 0.127 0.521
Cl 0.236 0.914 0.651
Cl 0.725 0.608 0.010
Cl 0.081 0.300 0.604
Cl 0.198 0.215 0.803
Cl 0.611 0.418 0.664
Cl 0.594 0.564 0.232
Cl 0.201 0.375 0.380
Cl 0.769 0.231 0.302
Cl 0.552 0.989 0.949
Cl 0.073 0.103 0.007
Cl 0.594 0.688 0.807
Cl 0.183 0.485 0.943
Cl 0.741 0.351 0.869
Cl 0.047 0.712 0.304
Cl 0.264 0.645 0.524
Cl 0.721 0.793 0.592
Cl 0.101 0.971 0.443
Nb has 6 Cl at 2.25–2.64 Å; Ag has 5 or 6 Cl at 2.54–2.94 Å.
By those neighbours, the Nb polyhedra share edges with one another and form isolated groups; the Ag polyhedra share corners and edges with one another and form chains. All the bonds between cations and anions together form chains.

A calculation below may use another cell or other axes, or relax the structure again.

## Charges and bonding of Nb5Ag3Cl28 in polymorph S3

It is one ordered structure, in space group P1.

Bader's analysis divides space at the surfaces across which the electron density has no gradient, so that each nucleus has a basin. The basins were found in the density of all electrons, rebuilt from the projector-augmented waves, with the weights of Yu and Trinkle in critic2. The smooth valence density was then added up in them, since a grid can't resolve the cusps at the nuclei.

The cell has 36 atoms, and these vectors in Å, which fix the axes x, y and z and all fractional coordinates: a₁ = (6.3079, 0.0086, -0.0012); a₂ = (0.0330, 9.2991, -0.0216); a₃ = (0.0244, 1.6311, 15.7424). The density is that of r²SCAN+rVV10 in VASP at 600 eV, on a 3×2×1 mesh of k-points, and is tabulated on a grid of 96×144×240 points.

```
       N       E                     dE             d eps       ncg     rms          rms(c)
DAV:   1    -0.397435186937E+03   -0.39744E+03   -0.11361E+01  2088   0.189E+01    0.373E+01
DAV:   2    -0.397268222199E+03    0.16696E+00   -0.10975E+00  2336   0.732E+00    0.204E+01
DAV:   3    -0.397312350441E+03   -0.44128E-01   -0.45635E-01  2408   0.440E+00    0.800E+00
DAV:   4    -0.397220624073E+03    0.91726E-01   -0.14387E-01  2216   0.243E+00    0.346E+00
DAV:   5    -0.397223310951E+03   -0.26869E-02   -0.31489E-02  2232   0.956E-01    0.200E+00
DAV:   6    -0.397224090166E+03   -0.77921E-03   -0.60246E-03  2320   0.389E-01    0.962E-01
DAV:   7    -0.397224206586E+03   -0.11642E-03   -0.15316E-03  2168   0.246E-01    0.845E-01
DAV:   8    -0.397224012972E+03    0.19361E-03   -0.43862E-04  2160   0.883E-02    0.247E-01
DAV:   9    -0.397223983906E+03    0.29066E-04   -0.17457E-04  2040   0.450E-02    0.141E-01
DAV:  10    -0.397223968280E+03    0.15626E-04   -0.70192E-05  1912   0.310E-02    0.446E-02
DAV:  11    -0.397223967456E+03    0.82431E-06   -0.18675E-05  1000   0.311E-02
   1 F= -.39722397E+03 E0= -.39722397E+03  d E =-.428018E-28
```

This is critic2's table, with the atoms in order of atomic number. Volumes are in bohr³, each of 0.14818 Å³. The last column has the valence electrons in each basin, and the columns cp, ncp and mult, which label the sites, aren't used. Nor are Pop and Lap, the sums of the whole density and its Laplacian, which the cusps spoil.

```
* Integrated atomic properties
# Integrable properties 1 to 4
# Id   cp   ncp   Name  Z   mult     Volume            Pop             Lap          electrons
  1    1    1      Cl   17  --   1.97409969E+02  1.70106454E+01  4.18722974E-01  7.49309862E+00
  2    2    2      Cl   17  --   1.90035617E+02  1.76226766E+01 -6.66194661E-01  7.55631230E+00
  3    3    3      Cl   17  --   2.05079679E+02  1.68924162E+01  3.11827625E-02  7.46578753E+00
  4    4    4      Cl   17  --   1.99894171E+02  1.71226154E+01  1.37255775E-01  7.49735945E+00
  5    5    5      Cl   17  --   1.83726077E+02  1.69564636E+01 -1.36865891E+00  7.52015971E+00
  6    6    6      Cl   17  --   1.73070091E+02  1.72202216E+01 -2.11937994E-01  7.57300892E+00
  7    7    7      Cl   17  --   2.07664931E+02  1.85105134E+01 -8.46855344E-02  7.42372529E+00
  8    8    8      Cl   17  --   1.87078581E+02  1.72258495E+01  2.13066397E-01  7.57931012E+00
  9    9    9      Cl   17  --   2.04821285E+02  1.70569695E+01  1.39059559E-01  7.41798097E+00
  10   10   10     Cl   17  --   1.97264219E+02  1.72867932E+01 -3.30286575E-02  7.53474865E+00
  11   11   11     Cl   17  --   1.79490111E+02  1.78732966E+01 -1.85472411E-01  7.58401385E+00
  12   12   12     Cl   17  --   2.11058850E+02  1.71172026E+01  2.63417822E-02  7.49196105E+00
  13   13   13     Cl   17  --   2.08107361E+02  1.70145900E+01  1.12483500E+00  7.44254650E+00
  14   14   14     Cl   17  --   1.83959089E+02  1.76641438E+01  9.84284392E-02  7.47412990E+00
  15   15   15     Cl   17  --   2.04251512E+02  1.79848395E+01  3.69808108E-01  7.46905583E+00
  16   16   16     Cl   17  --   2.04014909E+02  1.71795965E+01 -1.01328553E-01  7.47078392E+00
  17   17   17     Cl   17  --   2.06159205E+02  1.77025286E+01 -2.01534621E-01  7.45059563E+00
  18   18   18     Cl   17  --   1.76731907E+02  1.76014576E+01  1.09853188E-01  7.56492749E+00
  19   19   19     Cl   17  --   1.69508431E+02  1.73127445E+01  1.96807281E+00  7.60543746E+00
  20   20   20     Cl   17  --   2.07023284E+02  1.73277443E+01 -3.83701326E-02  7.46387116E+00
  21   21   21     Cl   17  --   1.81753887E+02  1.74841694E+01  5.02496828E-01  7.52500711E+00
  22   22   22     Cl   17  --   2.07943186E+02  1.77439270E+01  3.45932067E-01  7.47359487E+00
  23   23   23     Cl   17  --   2.01027039E+02  1.71532816E+01 -2.70899896E-01  7.47286247E+00
  24   24   24     Cl   17  --   1.85047727E+02  1.71579397E+01 -7.36850626E-01  7.57178276E+00
  25   25   25     Cl   17  --   2.02427394E+02  1.70030920E+01  6.48920972E-01  7.41653174E+00
  26   26   26     Cl   17  --   2.07458807E+02  1.74047710E+01  4.14427468E-02  7.45823807E+00
  27   27   27     Cl   17  --   2.04423819E+02  1.79776043E+01 -3.65747236E-01  7.45100139E+00
  28   28   28     Cl   17  --   1.73349808E+02  1.71634602E+01  4.51040206E-02  7.57264765E+00
  29   29   29     Nb   41  --   7.48501302E+01  5.48160176E+01 -1.54722858E+00  1.05933402E+01
  30   30   30     Nb   41  --   7.42324895E+01  3.70484836E+01 -3.09626308E-02  1.05757810E+01
  31   31   31     Nb   41  --   7.54812641E+01  4.12498041E+01 -1.37068692E-01  1.05993969E+01
  32   32   32     Nb   41  --   7.45578174E+01  3.69849080E+01  1.22314897E-01  1.05802931E+01
  33   33   33     Nb   41  --   7.52734897E+01  3.72791226E+01 -8.97372474E-02  1.06004349E+01
  34   34   34     Ag   47  --   1.30218827E+02  4.56254912E+01  2.47903108E-01  1.83385521E+01
  35   35   35     Ag   47  --   1.34402309E+02  4.49516322E+01  1.56534629E-01  1.83424754E+01
  36   36   36     Ag   47  --   1.34179088E+02  5.44189017E+01 -6.77569681E-01  1.83492474E+01
------------------------------------------------------------------------------------------------
  Sum                            6.23297636E+03  8.39145914E+02 -1.59539049E-12  3.18000001E+02
```

critic2 took 15.2 s, reading the grids included, with 16 threads (AMD EPYC).

The basins hold 318.000 of the cell's 318 valence electrons, and fill 923.63 of its 923.63 Å³. An atom's charge is the valence count that the calculation gives it, less the electrons N in its basin. Its radius is that of a sphere of the basin's volume.

| Site | Atoms | Fractional position | Valence | N | Charge (e) | Volume (Å³) | Radius (Å) |
| --- | --- | --- | --- | --- | --- | --- | --- |
| Nb1 | 1 | 0.896 0.492 0.304 | 13 | 10.593 | +2.407 | 11.09 | 1.38 |
| Nb2 | 1 | 0.386 0.003 0.076 | 13 | 10.576 | +2.424 | 11.00 | 1.38 |
| Nb3 | 1 | 0.894 0.611 0.882 | 13 | 10.599 | +2.401 | 11.19 | 1.39 |
| Nb4 | 1 | 0.411 0.869 0.528 | 13 | 10.580 | +2.420 | 11.05 | 1.38 |
| Nb5 | 1 | 0.895 0.296 0.731 | 13 | 10.600 | +2.400 | 11.15 | 1.39 |
| Ag1 | 1 | 0.897 0.194 0.476 | 19 | 18.339 | +0.661 | 19.30 | 1.66 |
| Ag2 | 1 | 0.384 0.142 0.333 | 19 | 18.343 | +0.657 | 19.92 | 1.68 |
| Ag3 | 1 | 0.884 0.230 0.126 | 19 | 18.349 | +0.651 | 19.88 | 1.68 |
| Cl1 | 1 | 0.734 0.489 0.437 | 7 | 7.493 | -0.493 | 29.25 | 1.91 |
| Cl2 | 1 | 0.499 0.254 0.079 | 7 | 7.556 | -0.556 | 28.16 | 1.89 |
| Cl3 | 1 | 0.245 0.775 0.085 | 7 | 7.466 | -0.466 | 30.39 | 1.94 |
| Cl4 | 1 | 0.674 0.928 0.161 | 7 | 7.497 | -0.497 | 29.62 | 1.92 |
| Cl5 | 1 | 0.078 0.447 0.177 | 7 | 7.520 | -0.520 | 27.23 | 1.87 |
| Cl6 | 1 | 0.192 0.044 0.209 | 7 | 7.573 | -0.573 | 25.65 | 1.83 |
| Cl7 | 1 | 0.738 0.078 0.737 | 7 | 7.424 | -0.424 | 30.77 | 1.94 |
| Cl8 | 1 | 0.047 0.553 0.741 | 7 | 7.579 | -0.579 | 27.72 | 1.88 |
| Cl9 | 1 | 0.055 0.828 0.868 | 7 | 7.418 | -0.418 | 30.35 | 1.94 |
| Cl10 | 1 | 0.568 0.868 0.391 | 7 | 7.535 | -0.535 | 29.23 | 1.91 |
| Cl11 | 1 | 0.519 0.127 0.521 | 7 | 7.584 | -0.584 | 26.60 | 1.85 |
| Cl12 | 1 | 0.236 0.914 0.651 | 7 | 7.492 | -0.492 | 31.28 | 1.95 |
| Cl13 | 1 | 0.726 0.608 0.010 | 7 | 7.442 | -0.442 | 30.84 | 1.95 |
| Cl14 | 1 | 0.081 0.300 0.604 | 7 | 7.474 | -0.474 | 27.26 | 1.87 |
| Cl15 | 1 | 0.198 0.215 0.803 | 7 | 7.469 | -0.469 | 30.27 | 1.93 |
| Cl16 | 1 | 0.611 0.418 0.664 | 7 | 7.471 | -0.471 | 30.23 | 1.93 |
| Cl17 | 1 | 0.594 0.564 0.232 | 7 | 7.451 | -0.451 | 30.55 | 1.94 |
| Cl18 | 1 | 0.201 0.375 0.380 | 7 | 7.565 | -0.565 | 26.19 | 1.84 |
| Cl19 | 1 | 0.769 0.231 0.302 | 7 | 7.605 | -0.605 | 25.12 | 1.82 |
| Cl20 | 1 | 0.552 0.989 0.949 | 7 | 7.464 | -0.464 | 30.68 | 1.94 |
| Cl21 | 1 | 0.073 0.103 0.007 | 7 | 7.525 | -0.525 | 26.93 | 1.86 |
| Cl22 | 1 | 0.594 0.688 0.807 | 7 | 7.474 | -0.474 | 30.81 | 1.94 |
| Cl23 | 1 | 0.183 0.485 0.943 | 7 | 7.473 | -0.473 | 29.79 | 1.92 |
| Cl24 | 1 | 0.741 0.351 0.869 | 7 | 7.572 | -0.572 | 27.42 | 1.87 |
| Cl25 | 1 | 0.047 0.712 0.304 | 7 | 7.417 | -0.417 | 30.00 | 1.93 |
| Cl26 | 1 | 0.264 0.645 0.524 | 7 | 7.458 | -0.458 | 30.74 | 1.94 |
| Cl27 | 1 | 0.721 0.793 0.592 | 7 | 7.451 | -0.451 | 30.29 | 1.93 |
| Cl28 | 1 | 0.101 0.971 0.443 | 7 | 7.573 | -0.573 | 25.69 | 1.83 |

For an error bar the charges were found again in r²SCAN with lighter settings: 500 eV, a 2×2×1 mesh, a grid of 80×120×192 points and no rVV10.

```
* Integrated atomic properties
# Integrable properties 1 to 4
# Id   cp   ncp   Name  Z   mult     Volume            Pop             Lap          electrons
  1    1    1      Cl   17  --   1.97280493E+02  1.75103983E+01 -3.62219393E-01  7.49277500E+00
  2    2    2      Cl   17  --   1.90186790E+02  1.72084026E+01  6.91787906E-01  7.55857140E+00
  3    3    3      Cl   17  --   2.05183716E+02  1.69254028E+01 -8.39878017E-02  7.46623574E+00
  4    4    4      Cl   17  --   1.99964789E+02  1.77543759E+01  4.34730263E-02  7.49848489E+00
  5    5    5      Cl   17  --   1.83593766E+02  1.73077110E+01 -1.36168198E-01  7.52066851E+00
  6    6    6      Cl   17  --   1.72863279E+02  1.73485114E+01  1.58132470E-01  7.57279102E+00
  7    7    7      Cl   17  --   2.07733353E+02  1.70151491E+01 -1.15451329E-01  7.42401608E+00
  8    8    8      Cl   17  --   1.87052580E+02  1.69264293E+01 -1.74591964E-01  7.57943688E+00
  9    9    9      Cl   17  --   2.04912788E+02  1.68010439E+01  2.46056314E-01  7.41812662E+00
  10   10   10     Cl   17  --   1.97140737E+02  1.75172871E+01  1.57180987E-01  7.53480234E+00
  11   11   11     Cl   17  --   1.79530265E+02  1.72587069E+01  4.72815699E-01  7.58555899E+00
  12   12   12     Cl   17  --   2.10910761E+02  1.80383162E+01 -9.64503610E-02  7.49208145E+00
  13   13   13     Cl   17  --   2.07874046E+02  2.03526296E+01 -2.71125910E-01  7.44198590E+00
  14   14   14     Cl   17  --   1.83652220E+02  1.74953065E+01  3.22871188E-02  7.47353575E+00
  15   15   15     Cl   17  --   2.04240277E+02  1.85806679E+01 -3.28981451E-02  7.46971970E+00
  16   16   16     Cl   17  --   2.04016650E+02  1.71445803E+01  2.29619719E-01  7.47143406E+00
  17   17   17     Cl   17  --   2.06187736E+02  1.65516172E+01  1.14094670E-01  7.45112512E+00
  18   18   18     Cl   17  --   1.76844362E+02  2.33226056E+01 -7.72456666E-02  7.56699625E+00
  19   19   19     Cl   17  --   1.69367534E+02  1.73474971E+01  4.77959633E-01  7.60574888E+00
  20   20   20     Cl   17  --   2.06878780E+02  1.76968017E+01 -2.00923323E-01  7.46391279E+00
  21   21   21     Cl   17  --   1.81665850E+02  1.71552397E+01  2.58053941E-01  7.52693342E+00
  22   22   22     Cl   17  --   2.07957705E+02  1.68336864E+01 -3.17125225E-02  7.47428922E+00
  23   23   23     Cl   17  --   2.00985318E+02  1.75225727E+01  1.58571831E-01  7.47326610E+00
  24   24   24     Cl   17  --   1.84996876E+02  1.83655645E+01 -1.67605861E-01  7.57196147E+00
  25   25   25     Cl   17  --   2.02545907E+02  1.68210103E+01 -1.96957685E-01  7.41678018E+00
  26   26   26     Cl   17  --   2.07608738E+02  1.70041123E+01  1.79127193E-01  7.45889799E+00
  27   27   27     Cl   17  --   2.04436256E+02  1.71085685E+01 -7.99597811E-02  7.45168098E+00
  28   28   28     Cl   17  --   1.73475705E+02  1.74993036E+01 -3.09694521E-02  7.57534712E+00
  29   29   29     Nb   41  --   7.49026865E+01  3.69878582E+01 -1.19912593E-01  1.05898916E+01
  30   30   30     Nb   41  --   7.42711042E+01  3.69149205E+01 -9.37869516E-02  1.05719697E+01
  31   31   31     Nb   41  --   7.55781171E+01  3.66891733E+01  8.94522947E-02  1.05979461E+01
  32   32   32     Nb   41  --   7.46024723E+01  3.74886328E+01 -8.60917833E-02  1.05764659E+01
  33   33   33     Nb   41  --   7.53769205E+01  3.67447779E+01  1.67067029E-03  1.05985772E+01
  34   34   34     Ag   47  --   1.30319825E+02  4.40981143E+01 -1.56831404E-01  1.83378788E+01
  35   35   35     Ag   47  --   1.34473225E+02  4.77780559E+01 -5.13461787E-01  1.83417625E+01
  36   36   36     Ag   47  --   1.34364738E+02  4.47710020E+01 -2.81931564E-01  1.83483436E+01
------------------------------------------------------------------------------------------------
  Sum                            6.23297636E+03  8.15886033E+02  4.97679675E-12  3.17999999E+02
```

critic2 took 7.3 s, reading the grids included, with 16 threads (AMD EPYC).

Then they were found with those settings in the hybrid HSE06.

```
       N       E                     dE             d eps       ncg     rms          rms(c)
DAV:   1    -0.177998656224E+03   -0.17800E+03   -0.68607E+00  1936   0.141E+01    0.290E+01
DAV:   2    -0.178016397625E+03   -0.17741E-01   -0.75411E-01  2168   0.377E+00    0.219E+01
DAV:   3    -0.178009671141E+03    0.67265E-02   -0.13888E-01  2508   0.175E+00    0.146E+01
DAV:   4    -0.178016924779E+03   -0.72536E-02   -0.35366E-02  2136   0.100E+00    0.943E+00
DAV:   5    -0.178015742676E+03    0.11821E-02   -0.34723E-03  1200   0.442E-01    0.663E+00
DAV:   6    -0.178016685059E+03   -0.94238E-03   -0.10664E-02  1544   0.274E-01    0.467E+00
DAV:   7    -0.178017820975E+03   -0.11359E-02   -0.18037E-03   944   0.198E-01    0.334E+00
DAV:   8    -0.178018338763E+03   -0.51779E-03   -0.71542E-04   816   0.185E-01    0.244E+00
DAV:   9    -0.178018662387E+03   -0.32362E-03   -0.54917E-04   816   0.158E-01    0.179E+00
DAV:  10    -0.178018907495E+03   -0.24511E-03   -0.83248E-04   832   0.149E-01    0.112E+00
DAV:  11    -0.178019071723E+03   -0.16423E-03   -0.32108E-04   768   0.119E-01    0.807E-01
DAV:  12    -0.178019178917E+03   -0.10719E-03   -0.26717E-04   768   0.109E-01    0.591E-01
DAV:  13    -0.178019248192E+03   -0.69276E-04   -0.20589E-04   768   0.100E-01    0.425E-01
DAV:  14    -0.178019294815E+03   -0.46623E-04   -0.17021E-04   768   0.838E-02
   1 F= -.17801929E+03 E0= -.17801929E+03  d E =-.359589E-20
```

```
* Integrated atomic properties
# Integrable properties 1 to 4
# Id   cp   ncp   Name  Z   mult     Volume            Pop             Lap          electrons
  1    1    1      Cl   17  --   1.97407598E+02  1.75192575E+01 -3.58815405E-01  7.50133332E+00
  2    2    2      Cl   17  --   1.90404122E+02  1.72164427E+01  6.63802398E-01  7.56656137E+00
  3    3    3      Cl   17  --   2.05212760E+02  1.69351988E+01 -6.40982879E-02  7.47605201E+00
  4    4    4      Cl   17  --   2.00152086E+02  1.77633962E+01  2.83786397E-02  7.50747479E+00
  5    5    5      Cl   17  --   1.83715930E+02  1.73161359E+01 -1.32760908E-01  7.52868597E+00
  6    6    6      Cl   17  --   1.72896640E+02  1.73547573E+01  1.50870204E-01  7.57868926E+00
  7    7    7      Cl   17  --   2.07849590E+02  1.70233243E+01 -1.21949872E-01  7.43292311E+00
  8    8    8      Cl   17  --   1.86842883E+02  1.69324654E+01 -1.85571735E-01  7.58606316E+00
  9    9    9      Cl   17  --   2.05002973E+02  1.68115056E+01  2.55621105E-01  7.42917035E+00
  10   10   10     Cl   17  --   1.97324279E+02  1.75271474E+01  1.75478481E-01  7.54436763E+00
  11   11   11     Cl   17  --   1.79666051E+02  1.72660169E+01  4.10571856E-01  7.59243842E+00
  12   12   12     Cl   17  --   2.11086682E+02  1.80494846E+01 -9.88907621E-02  7.50321015E+00
  13   13   13     Cl   17  --   2.08102528E+02  2.03629282E+01 -2.55288076E-01  7.45298318E+00
  14   14   14     Cl   17  --   1.83678232E+02  1.75023700E+01 -5.31697693E-03  7.48090074E+00
  15   15   15     Cl   17  --   2.04315221E+02  1.85904220E+01 -1.42752103E-02  7.48022441E+00
  16   16   16     Cl   17  --   2.04107007E+02  1.71538382E+01  2.21715717E-01  7.48141026E+00
  17   17   17     Cl   17  --   2.06326291E+02  1.65609113E+01  1.04584163E-01  7.46022815E+00
  18   18   18     Cl   17  --   1.76919131E+02  2.33290357E+01 -3.61586420E-02  7.57295345E+00
  19   19   19     Cl   17  --   1.69512846E+02  1.73519595E+01  4.56701101E-01  7.60966898E+00
  20   20   20     Cl   17  --   2.06956295E+02  1.77069150E+01 -1.86454725E-01  7.47409963E+00
  21   21   21     Cl   17  --   1.81701214E+02  1.71641168E+01  2.39399247E-01  7.53567295E+00
  22   22   22     Cl   17  --   2.08094560E+02  1.68451353E+01 -3.38414767E-02  7.48645166E+00
  23   23   23     Cl   17  --   2.01195176E+02  1.75336657E+01  1.58676536E-01  7.48506584E+00
  24   24   24     Cl   17  --   1.84888835E+02  1.83718805E+01 -1.64904184E-01  7.57893174E+00
  25   25   25     Cl   17  --   2.02580218E+02  1.68295556E+01 -2.01272847E-01  7.42505578E+00
  26   26   26     Cl   17  --   2.07719499E+02  1.70149469E+01  1.76093419E-01  7.46959825E+00
  27   27   27     Cl   17  --   2.04584334E+02  1.71190396E+01 -7.84073788E-02  7.46204793E+00
  28   28   28     Cl   17  --   1.73526018E+02  1.75059997E+01 -5.03083193E-02  7.58153249E+00
  29   29   29     Nb   41  --   7.45335582E+01  3.69282010E+01 -1.23036888E-01  1.05301976E+01
  30   30   30     Nb   41  --   7.39281572E+01  3.68561889E+01 -9.39347406E-02  1.05133227E+01
  31   31   31     Nb   41  --   7.53271047E+01  3.66370883E+01  8.64400935E-02  1.05463246E+01
  32   32   32     Nb   41  --   7.42704940E+01  3.74315649E+01 -7.57111126E-02  1.05191819E+01
  33   33   33     Nb   41  --   7.50717725E+01  3.66884841E+01  3.31058103E-03  1.05423682E+01
  34   34   34     Ag   47  --   1.30074071E+02  4.41150916E+01 -9.39373004E-02  1.83541934E+01
  35   35   35     Ag   47  --   1.34055881E+02  4.77886494E+01 -4.69418058E-01  1.83513856E+01
  36   36   36     Ag   47  --   1.33946325E+02  4.47824878E+01 -2.87290638E-01  1.83592303E+01
------------------------------------------------------------------------------------------------
  Sum                            6.23297636E+03  8.15885608E+02 -8.94584407E-12  3.17999999E+02
```

The error bar is the root of the sum of the squares of the two changes in each element's mean. It covers the settings and the choice between these two functionals, and not the choice of how to divide space.

| Element | First run (e) | Lighter settings (e) | HSE06 (e) | ± |
| --- | --- | --- | --- | --- |
| Nb | +2.410 | +2.413 | +2.470 | 0.057 |
| Ag | +0.657 | +0.657 | +0.645 | 0.012 |
| Cl | -0.501 | -0.501 | -0.510 | 0.009 |

Hirshfeld's rule divides space otherwise. It shares the density at each point among the atoms in proportion to their free, neutral densities, and usually gives smaller charges. Here it was applied to the smooth valence density of the first run.

```
* Integrated atomic properties
# Integrable properties 1 to 4
# Id   cp   ncp   Name  Z   mult     Volume            Pop             Lap          electrons
  1    1    1      Cl   17  --   1.74593897E+02  1.66468901E+01 -6.47587015E-01  7.13294176E+00
  2    2    2      Cl   17  --   1.65038744E+02  1.72413861E+01 -6.42266246E-01  7.17866078E+00
  3    3    3      Cl   17  --   1.82496109E+02  1.65572382E+01 -5.92262146E-01  7.13404826E+00
  4    4    4      Cl   17  --   1.75632663E+02  1.67618171E+01 -6.58017427E-01  7.14009807E+00
  5    5    5      Cl   17  --   1.61746187E+02  1.65806029E+01 -6.16394903E-01  7.14812297E+00
  6    6    6      Cl   17  --   1.49459347E+02  1.68207285E+01 -6.75785123E-01  7.17734122E+00
  7    7    7      Cl   17  --   1.85701644E+02  1.81701523E+01 -6.01217861E-01  7.08696703E+00
  8    8    8      Cl   17  --   1.64116905E+02  1.67930148E+01 -8.38763614E-01  7.15073341E+00
  9    9    9      Cl   17  --   1.83402242E+02  1.67180609E+01 -5.81728281E-01  7.08272213E+00
  10   10   10     Cl   17  --   1.72873060E+02  1.69201985E+01 -6.70144525E-01  7.17160497E+00
  11   11   11     Cl   17  --   1.54562317E+02  1.74741078E+01 -6.97537324E-01  7.18849638E+00
  12   12   12     Cl   17  --   1.86955003E+02  1.67813542E+01 -6.08673440E-01  7.15942628E+00
  13   13   13     Cl   17  --   1.84800818E+02  1.66721101E+01 -6.04139758E-01  7.10363362E+00
  14   14   14     Cl   17  --   1.62109869E+02  1.72909921E+01 -6.15163983E-01  7.10505730E+00
  15   15   15     Cl   17  --   1.83029958E+02  1.76560110E+01 -5.94651971E-01  7.14357555E+00
  16   16   16     Cl   17  --   1.82492070E+02  1.68481990E+01 -5.93965128E-01  7.14274400E+00
  17   17   17     Cl   17  --   1.83474108E+02  1.73652508E+01 -6.04688346E-01  7.11681372E+00
  18   18   18     Cl   17  --   1.53529391E+02  1.72028562E+01 -6.93225317E-01  7.17009503E+00
  19   19   19     Cl   17  --   1.43177655E+02  1.68822790E+01 -7.51407915E-01  7.17881847E+00
  20   20   20     Cl   17  --   1.84003102E+02  1.69874808E+01 -6.08195493E-01  7.12708061E+00
  21   21   21     Cl   17  --   1.59940349E+02  1.71128065E+01 -6.33307415E-01  7.15737386E+00
  22   22   22     Cl   17  --   1.85913449E+02  1.74124748E+01 -6.00970413E-01  7.14549742E+00
  23   23   23     Cl   17  --   1.79798081E+02  1.68209589E+01 -5.96729590E-01  7.14391926E+00
  24   24   24     Cl   17  --   1.61787258E+02  1.67217960E+01 -8.46244286E-01  7.13993632E+00
  25   25   25     Cl   17  --   1.81605796E+02  1.66711021E+01 -5.64794872E-01  7.08814329E+00
  26   26   26     Cl   17  --   1.84840707E+02  1.70703611E+01 -5.89752303E-01  7.12728843E+00
  27   27   27     Cl   17  --   1.82337406E+02  1.76405664E+01 -6.02965980E-01  7.11748764E+00
  28   28   28     Cl   17  --   1.50381258E+02  1.67654594E+01 -6.65842707E-01  7.17845890E+00
  29   29   29     Nb   41  --   1.78823730E+02  5.65903885E+01  3.23955012E+00  1.23496458E+01
  30   30   30     Nb   41  --   1.79672833E+02  3.88378992E+01  3.25784684E+00  1.23469862E+01
  31   31   31     Nb   41  --   1.85613585E+02  4.30127004E+01  3.19213171E+00  1.23443100E+01
  32   32   32     Nb   41  --   1.81130661E+02  3.87727377E+01  3.26612218E+00  1.23499548E+01
  33   33   33     Nb   41  --   1.83081254E+02  3.90425978E+01  3.22090830E+00  1.23458646E+01
  34   34   34     Ag   47  --   1.64922154E+02  4.60630752E+01  5.86817730E-01  1.87721971E+01
  35   35   35     Ag   47  --   1.70038973E+02  4.53874033E+01  6.38026329E-01  1.87745588E+01
  36   36   36     Ag   47  --   1.69893780E+02  5.48528568E+01  5.95020178E-01  1.87793975E+01
------------------------------------------------------------------------------------------------
  Sum                            6.23297636E+03  8.39145914E+02 -1.61670377E-09  3.18000001E+02
```

critic2 took 17.1 s, reading the grids included, with 16 threads (AMD EPYC).

| Element | Valence | Mean N | Hirshfeld charge (e) | Bader charge (e) |
| --- | --- | --- | --- | --- |
| Nb | 13 | 12.347 | +0.653 | +2.410 |
| Ag | 19 | 18.775 | +0.225 | +0.657 |
| Cl | 7 | 7.141 | -0.141 | -0.501 |

The nominal charges are oxidation states that were assumed with the composition, and not calculated, so they need not be this structure's. Against them the mean Bader charges are Nb +2.41 for +5 (48%), Ag +0.66 for +1 (66%) and Cl -0.50 for -1 (50%).

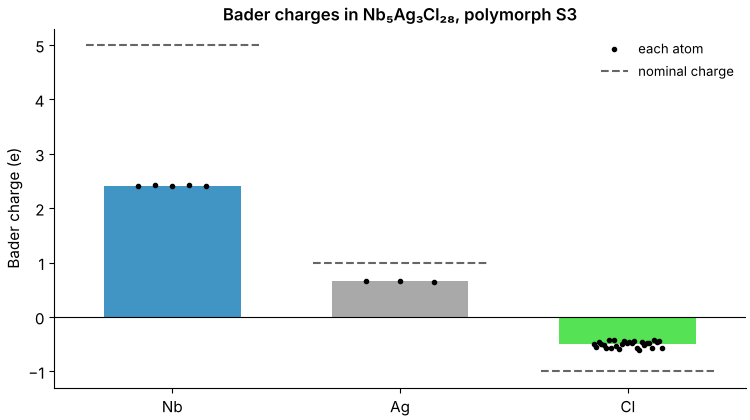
The Bader charge of each atom (dots) and each element's mean (bars), with the assumed nominal charges (dashed).

Neighbours are pairs with no third atom in the sphere that they span, and within 1.2 times either atom's nearest distance, with each distance scaled by the two covalent radii. A contact with under a fifth of the density of the densest one between the same elements is left out, as is one whose line dips twice. Along each pair's straight line the density of all electrons was interpolated, and its least value found. That lies close to the bond critical point of an unbent bond. It is low where closed shells touch, and higher where electrons are shared. Its place divides the distance into two radii.

| Pair | Distance (Å) | In the cell | Least density (e/Å³) | First radius (Å) | Second radius (Å) |
| --- | --- | --- | --- | --- | --- |
| Nb3–Cl9 | 2.253 | 1 | 0.779 | 1.10 | 1.15 |
| Nb1–Cl25 | 2.258 | 1 | 0.772 | 1.11 | 1.15 |
| Nb5–Cl7 | 2.259 | 1 | 0.767 | 1.11 | 1.15 |
| Nb3–Cl13 | 2.274 | 1 | 0.747 | 1.11 | 1.16 |
| Nb4–Cl27 | 2.279 | 1 | 0.736 | 1.12 | 1.16 |
| Nb1–Cl17 | 2.283 | 1 | 0.731 | 1.12 | 1.16 |
| Nb4–Cl26 | 2.287 | 1 | 0.726 | 1.12 | 1.17 |
| Nb2–Cl20 | 2.288 | 1 | 0.722 | 1.12 | 1.17 |
| Nb2–Cl3 | 2.296 | 1 | 0.714 | 1.13 | 1.17 |
| Nb3–Cl23 | 2.313 | 1 | 0.688 | 1.13 | 1.18 |
| Nb5–Cl15 | 2.313 | 1 | 0.685 | 1.13 | 1.18 |
| Nb5–Cl16 | 2.314 | 1 | 0.685 | 1.13 | 1.18 |
| Nb3–Cl22 | 2.315 | 1 | 0.684 | 1.13 | 1.18 |
| Nb4–Cl12 | 2.318 | 1 | 0.680 | 1.14 | 1.18 |
| Nb5–Cl14 | 2.319 | 1 | 0.676 | 1.11 | 1.21 |
| Nb2–Cl4 | 2.324 | 1 | 0.673 | 1.14 | 1.19 |
| Nb1–Cl1 | 2.332 | 1 | 0.662 | 1.12 | 1.21 |
| Nb4–Cl10 | 2.382 | 1 | 0.597 | 1.14 | 1.24 |
| Nb1–Cl5 | 2.390 | 1 | 0.585 | 1.15 | 1.24 |
| Nb2–Cl21 | 2.398 | 1 | 0.576 | 1.15 | 1.25 |
| Nb2–Cl2 | 2.446 | 1 | 0.521 | 1.17 | 1.27 |
| Nb1–Cl18 | 2.464 | 1 | 0.499 | 1.18 | 1.28 |
| Nb5–Cl24 | 2.490 | 1 | 0.471 | 1.20 | 1.29 |
| Nb2–Cl6 | 2.493 | 1 | 0.471 | 1.20 | 1.30 |
| Nb4–Cl11 | 2.493 | 1 | 0.469 | 1.20 | 1.30 |
| Nb4–Cl28 | 2.500 | 1 | 0.461 | 1.20 | 1.30 |
| Nb3–Cl8 | 2.534 | 1 | 0.430 | 1.22 | 1.32 |
| Nb1–Cl19 | 2.558 | 1 | 0.408 | 1.23 | 1.33 |
| Nb5–Cl8 | 2.598 | 1 | 0.372 | 1.25 | 1.35 |
| Nb3–Cl24 | 2.640 | 1 | 0.337 | 1.24 | 1.40 |
| Ag1–Cl28 | 2.537 | 1 | 0.359 | 1.24 | 1.29 |
| Ag3–Cl2 | 2.542 | 1 | 0.357 | 1.25 | 1.30 |
| Ag1–Cl11 | 2.548 | 1 | 0.352 | 1.25 | 1.30 |
| Ag2–Cl6 | 2.558 | 1 | 0.343 | 1.25 | 1.30 |
| Ag3–Cl5 | 2.566 | 1 | 0.337 | 1.26 | 1.31 |
| Ag2–Cl19 | 2.602 | 1 | 0.312 | 1.27 | 1.33 |
| Ag3–Cl21 | 2.603 | 1 | 0.312 | 1.28 | 1.33 |
| Ag1–Cl14 | 2.609 | 1 | 0.307 | 1.28 | 1.33 |
| Ag2–Cl18 | 2.622 | 1 | 0.299 | 1.28 | 1.34 |
| Ag3–Cl6 | 2.833 | 1 | 0.194 | 1.39 | 1.44 |
| Ag1–Cl19 | 2.858 | 1 | 0.186 | 1.40 | 1.46 |
| Ag2–Cl10 | 2.864 | 1 | 0.184 | 1.40 | 1.46 |
| Ag2–Cl28 | 2.870 | 1 | 0.183 | 1.41 | 1.46 |
| Ag1–Cl18 | 2.887 | 1 | 0.178 | 1.41 | 1.47 |
| Ag3–Cl19 | 2.892 | 1 | 0.172 | 1.42 | 1.47 |
| Ag1–Cl1 | 2.936 | 1 | 0.159 | 1.44 | 1.50 |
| Nb1–Ag1 | 3.690 | 1 | 0.078 | 1.92 | 1.77 |

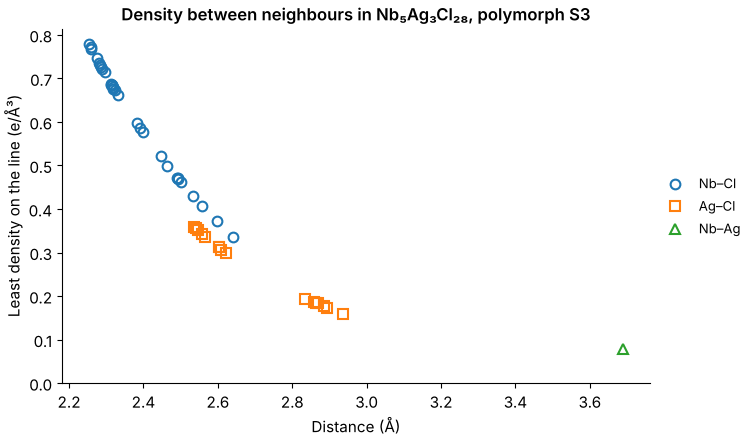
The least electron density on the straight line between each pair of neighbours, against their distance.

This is the density in e/Å³ along the densest contact of each pair of elements, against the share of the way from the first atom to the second.

| Share | Nb–Cl, 2.25 Å | Ag–Cl, 2.54 Å | Nb–Ag, 3.69 Å |
| --- | --- | --- | --- |
| 0.15 | 22.7 | 18.2 | 4.93 |
| 0.20 | 7.72 | 10.9 | 2.01 |
| 0.25 | 4.81 | 5.18 | 0.706 |
| 0.30 | 2.94 | 2.32 | 0.278 |
| 0.35 | 1.74 | 1.09 | 0.152 |
| 0.40 | 1.1 | 0.582 | 0.109 |
| 0.45 | 0.827 | 0.393 | 0.0892 |
| 0.50 | 0.784 | 0.362 | 0.0797 |
| 0.55 | 0.881 | 0.432 | 0.0801 |
| 0.60 | 1.08 | 0.597 | 0.0994 |
| 0.65 | 1.38 | 0.871 | 0.162 |
| 0.70 | 1.74 | 1.26 | 0.341 |
| 0.75 | 2.08 | 1.73 | 0.894 |
| 0.80 | 2.83 | 2.21 | 2.71 |
| 0.85 | 8.7 | 4.95 | 8.41 |

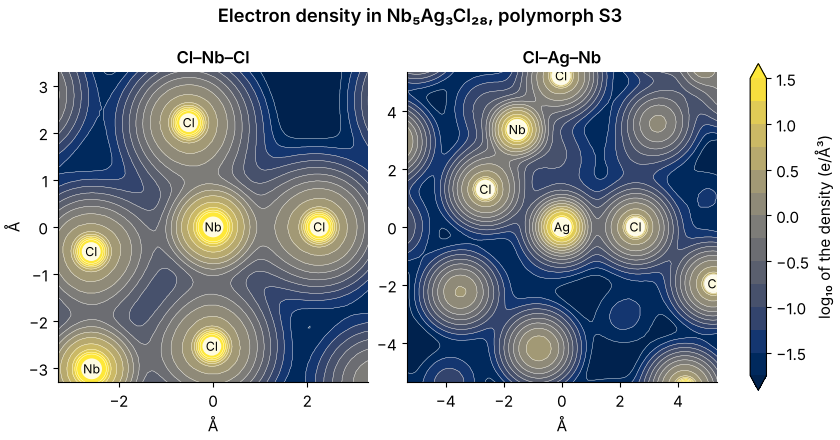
The density of all electrons in planes through Cl–Nb–Cl and Cl–Ag–Nb, with contours a quarter of a decade apart. Atoms within 0.35 Å of a plane are labelled.

The electron localisation function, ELF, is near 1 where electrons pair, 0.5 in a uniform gas, and near 0 between closed shells. It was found from the smooth valence orbitals on a grid of 40×56×96 points, so it is only qualitative near a nucleus, and means nothing inside the cores. These are its values along the same lines.

| Share | Nb–Cl | Ag–Cl | Nb–Ag |
| --- | --- | --- | --- |
| 0.25 | 0.83 | 0.59 | 0.34 |
| 0.30 | 0.77 | 0.49 | 0.09 |
| 0.35 | 0.58 | 0.32 | 0.05 |
| 0.40 | 0.38 | 0.17 | 0.06 |
| 0.45 | 0.31 | 0.12 | 0.06 |
| 0.50 | 0.42 | 0.18 | 0.05 |
| 0.55 | 0.63 | 0.42 | 0.05 |
| 0.60 | 0.77 | 0.70 | 0.06 |
| 0.65 | 0.83 | 0.84 | 0.10 |
| 0.70 | 0.82 | 0.87 | 0.20 |
| 0.75 | 0.77 | 0.86 | 0.35 |

| Pair | Mean ELF where the density is least |
| --- | --- |
| Nb–Cl | 0.33 |
| Ag–Cl | 0.12 |
| Nb–Ag | 0.05 |

Its maxima above 0.6 that lie over 0.45 Å from every nucleus mark bonding pairs, lone pairs, or the closed outer shell of an anion or a cation. One this close to a heavy atom can lie inside its core. In a void with almost no density the function is unreliable. Those over 0.5 Å beyond the nearest atom's covalent radius aren't listed. This is the highest beside each site.

| Nearest site | ELF | Fractional position | Distance (Å) | Next nearest | Its distance (Å) |
| --- | --- | --- | --- | --- | --- |
| Cl8 | 0.91 | 0.175 0.554 0.740 | 0.81 | Nb3 | 2.96 |
| Cl24 | 0.91 | 0.625 0.357 0.865 | 0.74 | Nb5 | 2.82 |
| Cl14 | 0.91 | 0.200 0.286 0.604 | 0.76 | Nb5 | 2.78 |
| Cl11 | 0.91 | 0.475 0.179 0.552 | 0.77 | Cl14 | 2.88 |
| Cl6 | 0.91 | 0.125 0.982 0.229 | 0.75 | Cl25 | 2.72 |
| Cl28 | 0.91 | 0.025 0.911 0.427 | 0.80 | Cl25 | 2.82 |
| Cl5 | 0.90 | 0.200 0.429 0.177 | 0.79 | Nb1 | 2.88 |
| Cl2 | 0.90 | 0.425 0.304 0.104 | 0.78 | Cl5 | 2.85 |
| Cl18 | 0.90 | 0.250 0.411 0.417 | 0.76 | Cl26 | 2.90 |
| Cl7 | 0.90 | 0.625 0.071 0.719 | 0.78 | Nb5 | 2.73 |
| Cl13 | 0.90 | 0.600 0.625 0.010 | 0.81 | Nb3 | 2.76 |
| Cl21 | 0.90 | 0.100 0.161 0.969 | 0.78 | Cl15 | 2.69 |
| Cl9 | 0.90 | 0.175 0.839 0.875 | 0.77 | Nb3 | 2.76 |
| Cl19 | 0.90 | 0.850 0.179 0.292 | 0.74 | Ag3 | 2.63 |
| Cl23 | 0.90 | 0.250 0.429 0.917 | 0.81 | Nb3 | 2.83 |
| Cl22 | 0.90 | 0.525 0.643 0.781 | 0.75 | Nb3 | 2.83 |
| Cl16 | 0.90 | 0.600 0.500 0.656 | 0.76 | Nb5 | 2.82 |
| Cl15 | 0.90 | 0.275 0.268 0.823 | 0.78 | Nb5 | 2.81 |
| Cl12 | 0.90 | 0.250 0.982 0.677 | 0.80 | Nb4 | 2.87 |
| Cl27 | 0.90 | 0.825 0.768 0.573 | 0.77 | Nb4 | 2.84 |
| Cl25 | 0.90 | 0.150 0.732 0.281 | 0.75 | Nb1 | 2.75 |
| Cl17 | 0.90 | 0.550 0.518 0.198 | 0.77 | Nb1 | 2.75 |
| Cl20 | 0.90 | 0.575 0.054 0.917 | 0.76 | Nb2 | 2.79 |
| Cl26 | 0.90 | 0.150 0.625 0.510 | 0.78 | Nb4 | 2.84 |
| Cl4 | 0.90 | 0.675 0.946 0.208 | 0.78 | Nb2 | 2.78 |
| Cl1 | 0.90 | 0.625 0.518 0.438 | 0.74 | Nb1 | 2.75 |
| Cl3 | 0.90 | 0.125 0.768 0.094 | 0.77 | Nb2 | 2.74 |
| Cl10 | 0.90 | 0.500 0.839 0.354 | 0.79 | Nb4 | 2.84 |
| Nb3 | 0.88 | 0.850 0.554 0.885 | 0.60 | Cl24 | 2.05 |
| Nb5 | 0.88 | 0.925 0.357 0.729 | 0.60 | Cl8 | 2.01 |
| Nb1 | 0.87 | 0.850 0.446 0.302 | 0.52 | Cl19 | 2.07 |
| Nb2 | 0.87 | 0.425 0.054 0.073 | 0.53 | Cl2 | 1.94 |
| Nb4 | 0.87 | 0.450 0.929 0.531 | 0.62 | Cl11 | 1.89 |
| Ag1 | 0.63 | 0.825 0.179 0.490 | 0.51 | Cl11 | 2.04 |
| Ag2 | 0.62 | 0.350 0.143 0.302 | 0.54 | Cl6 | 2.07 |
| Ag3 | 0.62 | 0.900 0.286 0.125 | 0.53 | Cl5 | 2.11 |

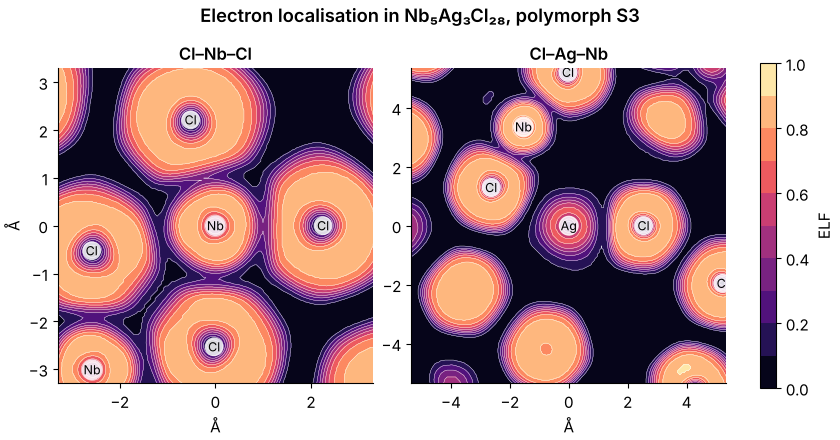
The electron localisation function of the valence electrons in planes through Cl–Nb–Cl and Cl–Ag–Nb. Atoms within 0.35 Å of a plane are labelled, and values inside their cores mean nothing. Any specks or ragged edges where the density is low are numerical noise.

VASP averages an electron's electrostatic energy in the smooth density over a small sphere round each nucleus. Between atoms of one element, a lower energy tends to bind the core electrons more tightly. It isn't a core level, which also feels exchange and correlation, and the true shape of the atom's own shells inside its sphere. So calculated core levels can split by more or less. These are VASP's values in eV, with the atoms in order of atomic number.

```
 average (electrostatic) potential at core
       1-151.3307       2-151.0223       3-151.2446       4-151.2367       5-151.3038
       6-151.0165       7-151.7765       8-151.4158       9-151.8071      10-150.8949
      11-150.9488      12-151.0340      13-151.6137      14-151.7595      15-151.1636
      16-151.1630      17-151.4253      18-151.1545      19-151.1460      20-151.3887
      21-151.1395      22-151.1599      23-151.1558      24-151.5607      25-151.5853
      26-151.2491      27-151.3121      28-150.9593      29-114.9179      30-114.8734
      31-114.9645      32-114.7511      33-114.9856      34 -95.6168      35 -95.3949
      36 -95.4243
```

| Site | Energy at the core (eV) | Below the element's mean (eV) | Madelung potential of the Bader charges (V) | Of the nominal charges (V) |
| --- | --- | --- | --- | --- |
| Nb1 | -114.918 | +0.02 | -17.22 | -35.63 |
| Nb2 | -114.873 | -0.03 | -17.51 | -35.95 |
| Nb3 | -114.965 | +0.07 | -16.72 | -34.75 |
| Nb4 | -114.751 | -0.15 | -17.73 | -36.15 |
| Nb5 | -114.986 | +0.09 | -16.79 | -34.61 |
| Ag1 | -95.617 | +0.14 | -5.60 | -8.88 |
| Ag2 | -95.395 | -0.08 | -5.86 | -9.14 |
| Ag3 | -95.424 | -0.05 | -5.53 | -8.87 |
| Cl1 | -151.331 | +0.05 | +5.44 | +11.10 |
| Cl2 | -151.022 | -0.26 | +5.78 | +10.78 |
| Cl3 | -151.245 | -0.04 | +5.00 | +10.22 |
| Cl4 | -151.237 | -0.05 | +5.51 | +11.00 |
| Cl5 | -151.304 | +0.02 | +5.64 | +10.82 |
| Cl6 | -151.017 | -0.27 | +5.98 | +10.83 |
| Cl7 | -151.776 | +0.49 | +4.99 | +10.94 |
| Cl8 | -151.416 | +0.13 | +7.40 | +14.61 |
| Cl9 | -151.807 | +0.52 | +4.98 | +10.84 |
| Cl10 | -150.895 | -0.39 | +5.43 | +10.64 |
| Cl11 | -150.949 | -0.34 | +6.23 | +11.20 |
| Cl12 | -151.034 | -0.25 | +4.95 | +10.12 |
| Cl13 | -151.614 | +0.33 | +5.24 | +11.09 |
| Cl14 | -151.760 | +0.47 | +5.58 | +11.52 |
| Cl15 | -151.164 | -0.12 | +5.02 | +10.86 |
| Cl16 | -151.163 | -0.12 | +5.06 | +11.02 |
| Cl17 | -151.425 | +0.14 | +4.98 | +10.65 |
| Cl18 | -151.155 | -0.13 | +6.09 | +11.23 |
| Cl19 | -151.146 | -0.14 | +6.78 | +11.96 |
| Cl20 | -151.389 | +0.10 | +5.15 | +10.63 |
| Cl21 | -151.139 | -0.15 | +5.77 | +11.10 |
| Cl22 | -151.160 | -0.12 | +5.17 | +10.92 |
| Cl23 | -151.156 | -0.13 | +5.22 | +11.18 |
| Cl24 | -151.561 | +0.28 | +7.60 | +15.10 |
| Cl25 | -151.585 | +0.30 | +4.53 | +10.37 |
| Cl26 | -151.249 | -0.04 | +4.54 | +10.01 |
| Cl27 | -151.312 | +0.03 | +4.97 | +10.86 |
| Cl28 | -150.959 | -0.33 | +5.97 | +10.92 |

The Madelung potentials are Ewald sums over point charges at the other nuclei. A higher one binds electrons more tightly, but it leaves out the atom's own charge and the shapes of its neighbours, so it need not follow small shifts. Their energy, E = ½ Σ qV, is -4.12 eV per atom with the Bader charges and -17.01 with the nominal ones.

## Thermal expansion and heat capacity of polymorph S3

The phonons here are calculated in the learned interatomic potential that was used for the structure search.

A harmonic crystal doesn't expand. A real one does because its frequencies change with strain, so that straining it can lower the phonons' free energy at the cost of some elastic energy. Two routes are taken. The first expands to first order about the static structure, which gives every direction. The second finds the least of the free energy over several volumes, which also gives the bulk modulus against temperature, but it keeps the static shape of the cell at each volume. Neither includes the change of frequency that the phonons' own amplitudes bring.

### Polymorph S3

The structure (P1, 36 atoms) was taken from DFT and relaxed again in the learned potential, since phonons need a structure at rest in the forces that are used. Its volume went from 25.656 to 25.312 Å³ per atom, a change of −1.3%, and the furthest that an atom moved within the cell was 0.125 Å. The conventional cell is then a = 6.255, b = 9.305 and c = 15.744 Å, with α = 83.9°, β = 89.9° and γ = 89.9°.

The force constants come from moving each of the 36 atoms of the primitive cell by ±0.02 Å along three axes, in a supercell of 1728 atoms. On a mesh of 12×8×4 wave vectors, which avoids Γ, the frequencies reach 13.37 THz and average 5.22 THz. As interpolated, the lowest is imaginary, at 0.20i THz, and the 0.03% of the modes that are imaginary or under 0.1 THz are left out of every sum.

The softest interpolated modes were calculated again in supercells that hold their wave vectors, which are given in the conventional cell's reciprocal axes.

| q | Atoms in the supercell | Lowest mode as interpolated (THz) | Calculated directly (THz) |
| --- | --- | --- | --- |
| (−1/28, 1/14, −1/7) | 1008 | 0.23i | 0.16 |
| (0, 1/8, −1/4) | 288 | 0.26i | 0.25 |

The mesh's modes are spread as follows, per atom of the crystal. Each mode is divided among the elements by their shares of its kinetic energy.

| Frequency (THz) | All | Cl | Nb | Ag |
| --- | --- | --- | --- | --- |
| 0.00 to 0.45 | 0.0107 | 0.0056 | 0.0026 | 0.0026 |
| 0.45 to 0.89 | 0.1567 | 0.0606 | 0.0267 | 0.0694 |
| 0.89 to 1.34 | 0.2108 | 0.1197 | 0.0419 | 0.0492 |
| 1.34 to 1.78 | 0.2471 | 0.1799 | 0.0318 | 0.0354 |
| 1.78 to 2.23 | 0.1965 | 0.1574 | 0.0155 | 0.0235 |
| 2.23 to 2.67 | 0.1198 | 0.0908 | 0.0117 | 0.0173 |
| 2.67 to 3.12 | 0.1609 | 0.1283 | 0.0191 | 0.0135 |
| 3.12 to 3.57 | 0.1189 | 0.1069 | 0.0068 | 0.0052 |
| 3.57 to 4.01 | 0.1399 | 0.1158 | 0.0160 | 0.0081 |
| 4.01 to 4.46 | 0.1101 | 0.0868 | 0.0178 | 0.0055 |
| 4.46 to 4.90 | 0.2075 | 0.1661 | 0.0388 | 0.0026 |
| 4.90 to 5.35 | 0.1536 | 0.1256 | 0.0262 | 0.0019 |
| 5.35 to 5.80 | 0.1221 | 0.1120 | 0.0068 | 0.0033 |
| 5.80 to 6.24 | 0.0909 | 0.0846 | 0.0040 | 0.0022 |
| 6.24 to 6.69 | 0.1192 | 0.1065 | 0.0058 | 0.0069 |
| 6.69 to 7.13 | 0.0567 | 0.0532 | 0.0022 | 0.0013 |
| 7.13 to 7.58 | 0.0278 | 0.0269 | 0.0003 | 0.0005 |
| 7.58 to 8.02 | 0.0978 | 0.0928 | 0.0041 | 0.0009 |
| 8.02 to 8.47 | 0.0966 | 0.0922 | 0.0041 | 0.0003 |
| 9.36 to 9.81 | 0.0216 | 0.0166 | 0.0049 | 0.0000 |
| 9.81 to 10.25 | 0.0425 | 0.0337 | 0.0088 | 0.0000 |
| 10.25 to 10.70 | 0.0460 | 0.0375 | 0.0085 | 0.0000 |
| 10.70 to 11.15 | 0.0566 | 0.0461 | 0.0105 | 0.0000 |
| 11.15 to 11.59 | 0.0885 | 0.0669 | 0.0216 | 0.0001 |
| 11.59 to 12.04 | 0.1062 | 0.0815 | 0.0246 | 0.0001 |
| 12.04 to 12.48 | 0.0812 | 0.0603 | 0.0208 | 0.0000 |
| 12.48 to 12.93 | 0.0723 | 0.0516 | 0.0208 | 0.0000 |
| 12.93 to 13.37 | 0.0407 | 0.0270 | 0.0136 | 0.0000 |

#### Heat capacity and entropy

With x = hν/kT, a mode adds k·x²eˣ/(eˣ − 1)² to the heat capacity, k[x/(eˣ − 1) − ln(1 − e⁻ˣ)] to the entropy, and hν/2 + kT ln(1 − e⁻ˣ) to the free energy. These are averaged over the mesh, and given per atom. The mean square frequency is 40.71 THz², which corresponds to a Debye temperature of (h/k)·√(5⟨ν²⟩/3) = 395 K.

| T (K) | Free energy (meV) | Energy (meV) | Entropy (k) | Cv (k) | Cv (J/(g K)) |
| --- | --- | --- | --- | --- | --- |
| 0 | 32.38 | 32.38 | 0.0000 | 0.0000 | 0.0000 |
| 30 | 32.00 | 33.09 | 0.4247 | 0.6711 | 0.1128 |
| 40 | 31.53 | 33.78 | 0.6512 | 0.9112 | 0.1532 |
| 50 | 30.87 | 34.66 | 0.8782 | 1.1271 | 0.1894 |
| 75 | 28.39 | 37.58 | 1.4228 | 1.5663 | 0.2633 |
| 100 | 24.78 | 41.32 | 1.9200 | 1.8894 | 0.3176 |
| 125 | 20.15 | 45.66 | 2.3687 | 2.1292 | 0.3579 |
| 150 | 14.60 | 50.45 | 2.7735 | 2.3081 | 0.3880 |
| 200 | 1.10 | 60.95 | 3.4729 | 2.5440 | 0.4276 |
| 250 | −15.16 | 72.24 | 4.0568 | 2.6825 | 0.4509 |
| 300 | −33.74 | 83.99 | 4.5540 | 2.7682 | 0.4653 |
| 350 | −54.31 | 96.05 | 4.9852 | 2.8242 | 0.4747 |
| 400 | −76.62 | 108.31 | 5.3650 | 2.8624 | 0.4811 |
| 450 | −100.48 | 120.70 | 5.7038 | 2.8895 | 0.4857 |
| 500 | −125.72 | 133.20 | 6.0093 | 2.9094 | 0.4890 |
| 600 | −179.87 | 158.39 | 6.5423 | 2.9359 | 0.4935 |
| 700 | −238.25 | 183.77 | 6.9962 | 2.9523 | 0.4962 |
| 800 | −300.28 | 209.26 | 7.3911 | 2.9630 | 0.4980 |
| 900 | −365.51 | 234.82 | 7.7406 | 2.9705 | 0.4993 |
| 1000 | −433.58 | 260.45 | 8.0539 | 2.9758 | 0.5002 |

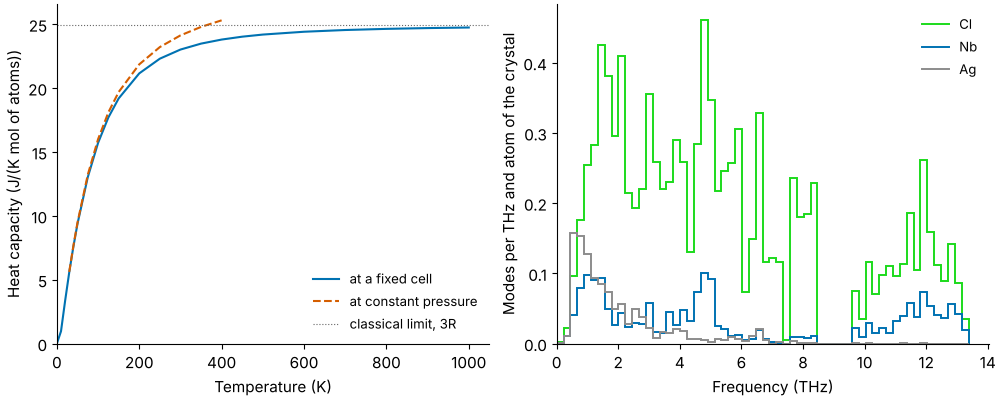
The lattice's heat capacity in S3 (left), and the density of the phonons from which it comes, divided among the elements by their shares of each mode's kinetic energy (right). The curve at constant pressure ends before the strain from warming passes 1.7% in the mean or 3% in one direction.

#### Stiffness

The cell was strained by ±0.6% in each of the six Voigt directions, with shears as engineering strains, and its atoms were relaxed each time. x, y and z are the Cartesian axes in which the conventional cell's unit vectors are a = (1.000, 0.000, 0.000), b = (0.002, 1.000, 0.000), c = (0.002, 0.106, 0.994). Stresses are in GPa, and positive in tension.

| Strain | xx | yy | zz | yz | xz | xy | Energy (meV/atom) | Largest shift (Å) |
| --- | --- | --- | --- | --- | --- | --- | --- | --- |
| +xx | 0.120 | 0.059 | 0.050 | 0.004 | 0.003 | 0.005 | 0.060 | 0.026 |
| −xx | −0.131 | −0.063 | −0.053 | −0.004 | −0.004 | −0.007 | 0.061 | 0.025 |
| +yy | 0.058 | 0.122 | 0.068 | 0.000 | 0.002 | 0.002 | 0.058 | 0.026 |
| −yy | −0.063 | −0.133 | −0.075 | 0.001 | −0.001 | −0.003 | 0.062 | 0.027 |
| +zz | 0.050 | 0.069 | 0.126 | −0.009 | −0.003 | 0.002 | 0.063 | 0.026 |
| −zz | −0.054 | −0.075 | −0.139 | 0.011 | 0.004 | −0.002 | 0.064 | 0.024 |
| +yz | 0.004 | −0.002 | −0.011 | 0.055 | −0.001 | −0.001 | 0.028 | 0.026 |
| −yz | −0.005 | −0.001 | 0.010 | −0.054 | 0.000 | 0.001 | 0.028 | 0.025 |
| +xz | 0.003 | 0.000 | −0.004 | 0.000 | 0.027 | 0.001 | 0.016 | 0.012 |
| −xz | −0.004 | −0.003 | 0.003 | 0.001 | −0.028 | 0.000 | 0.016 | 0.012 |
| +xy | 0.006 | 0.002 | 0.001 | −0.001 | 0.000 | 0.031 | 0.017 | 0.015 |
| −xy | −0.007 | −0.003 | −0.003 | 0.001 | 0.000 | −0.030 | 0.017 | 0.016 |

Each column of the stiffness is the difference between two such stresses over 0.012. So C₁₁ = (0.120 − (−0.131))/0.012 = 20.9 GPa. Making the matrix symmetric and giving it the relaxed structure's symmetry changes no entry by more than 0.1 GPa.

| C (GPa) | xx | yy | zz | yz | xz | xy |
| --- | --- | --- | --- | --- | --- | --- |
| xx | 20.9 | 10.1 | 8.6 | 0.7 | 0.6 | 1.0 |
| yy | 10.1 | 21.2 | 11.9 | −0.1 | 0.3 | 0.4 |
| zz | 8.6 | 11.9 | 22.0 | −1.8 | −0.6 | 0.3 |
| yz | 0.7 | −0.1 | −1.8 | 9.1 | −0.1 | −0.2 |
| xz | 0.6 | 0.3 | −0.6 | −0.1 | 4.6 | 0.0 |
| xy | 1.0 | 0.4 | 0.3 | −0.2 | 0.0 | 5.1 |

Its least eigenvalue is 4.5 GPa, so it resists every strain. Its inverse is the compliance S, and one over the sum of S's upper left nine entries is the static bulk modulus under even pressure, 13.8 GPa.

#### Grüneisen parameters

The force constants were calculated again in each of the twelve strained cells. A mode with eigenvector e and angular frequency ω then has γᵢ = −⟨e|∂D/∂εᵢ|e⟩/(2ω²) = −∂ln ω/∂εᵢ, where D is the dynamical matrix, and its volume parameter is the mean of γ along x, y and z. The optical modes at Γ are these. Modes within 0.005 THz share their mean. No separate long-range electric term is added to the phonons, so the splitting of longitudinal from transverse optical modes is missing at Γ and rough near it.

| Mode | THz | Mostly | γ xx | γ yy | γ zz | γ volume |
| --- | --- | --- | --- | --- | --- | --- |
| 4 | 0.61 | Ag 57% | 1.87 | −1.07 | −2.81 | −0.67 |
| 5 | 0.69 | Ag 42% | 2.99 | 2.91 | 1.80 | 2.56 |
| 6 | 0.72 | Ag 74% | 1.99 | −1.09 | 0.13 | 0.34 |
| 7 | 0.78 | Cl 53% | 2.68 | 2.98 | 2.69 | 2.78 |
| 8 | 0.91 | Cl 55% | 2.77 | 4.16 | 2.96 | 3.30 |
| 9 | 0.95 | Cl 55% | 2.50 | 2.10 | 2.04 | 2.21 |
| 10 | 0.98 | Cl 51% | 3.41 | 2.19 | 3.06 | 2.89 |
| 11 | 1.05 | Cl 48% | 2.95 | 4.65 | 2.05 | 3.22 |
| 12 | 1.19 | Cl 57% | 2.27 | 3.25 | 4.68 | 3.40 |
| 13 | 1.32 | Cl 62% | 3.46 | 3.03 | 3.25 | 3.25 |
| 14 | 1.38 | Cl 61% | 3.23 | 2.59 | 3.93 | 3.25 |
| 15 | 1.42 | Cl 61% | 2.61 | 3.05 | 5.32 | 3.66 |
| 16 | 1.44 | Cl 71% | 1.48 | 3.64 | 3.41 | 2.84 |
| 17 | 1.53 | Cl 63% | 1.94 | 2.08 | 2.19 | 2.07 |
| 18 | 1.54 | Cl 77% | 3.03 | 3.11 | 4.27 | 3.47 |
| 19 | 1.57 | Cl 76% | 3.22 | 3.63 | 3.80 | 3.55 |
| 20 | 1.62 | Cl 79% | 2.84 | 2.61 | 3.09 | 2.85 |
| 21 | 1.65 | Cl 81% | 2.97 | 3.09 | 3.76 | 3.27 |
| 22 | 1.71 | Cl 76% | 2.75 | 3.24 | 3.04 | 3.01 |
| 23 | 1.77 | Cl 86% | 2.68 | 1.55 | 2.69 | 2.30 |
| 24 | 1.84 | Cl 79% | 3.48 | 1.59 | 1.32 | 2.13 |
| 25 | 1.91 | Cl 81% | 1.49 | 1.97 | 1.51 | 1.66 |
| 26 | 1.98 | Cl 82% | 2.49 | 1.99 | 1.72 | 2.07 |
| 27 | 2.04 | Cl 80% | 1.68 | 2.13 | 1.40 | 1.74 |
| 28 | 2.10 | Cl 88% | 2.94 | 2.73 | 1.74 | 2.47 |
| 29 | 2.14 | Cl 92% | 1.60 | 1.55 | 2.78 | 1.98 |
| 30 | 2.16 | Cl 61% | 2.15 | 3.32 | 2.15 | 2.54 |
| 31 | 2.34 | Cl 80% | 1.68 | 1.58 | 1.75 | 1.67 |
| 32 | 2.50 | Cl 69% | 1.58 | 1.00 | 0.85 | 1.14 |
| 33 | 2.56 | Cl 75% | 2.17 | 0.94 | 0.70 | 1.27 |
| 34 | 2.65 | Cl 73% | 0.76 | 1.59 | 0.71 | 1.02 |
| 35 | 2.67 | Cl 77% | 1.11 | 1.30 | 1.32 | 1.24 |
| 36 | 2.69 | Cl 67% | 1.24 | 0.81 | 0.09 | 0.72 |
| 37 | 2.89 | Cl 71% | 1.34 | 1.31 | 1.29 | 1.31 |
| 38 | 2.98 | Cl 84% | 0.81 | 1.00 | 0.94 | 0.91 |
| 39 | 3.06 | Cl 81% | 1.28 | 1.11 | 0.59 | 1.00 |
| 40 | 3.10 | Cl 88% | 1.37 | 0.86 | 0.88 | 1.04 |
| 41 | 3.25 | Cl 95% | 0.70 | 0.64 | 1.25 | 0.87 |
| 42 | 3.33 | Cl 92% | 1.04 | 0.87 | 1.20 | 1.04 |
| 43 | 3.48 | Cl 87% | 0.71 | 0.87 | 0.82 | 0.80 |
| 44 | 3.52 | Cl 81% | 0.46 | 0.83 | 0.55 | 0.61 |
| 45 | 3.71 | Cl 76% | 0.65 | 0.65 | 0.62 | 0.64 |
| 46 | 3.76 | Cl 75% | 0.76 | 0.94 | 0.98 | 0.89 |
| 47 | 3.83 | Cl 87% | 0.94 | 0.98 | 1.20 | 1.04 |
| 48 | 3.88 | Cl 93% | 1.47 | 1.24 | 0.63 | 1.11 |
| 49 | 3.94 | Cl 85% | 2.20 | 0.97 | 0.69 | 1.29 |
| 50 | 4.02 | Cl 78% | 0.28 | 0.66 | 0.99 | 0.65 |
| 51 | 4.08 | Cl 89% | 0.91 | 0.71 | 0.87 | 0.83 |
| 52 | 4.12 | Cl 76% | 0.75 | 0.66 | 0.68 | 0.70 |
| 53 | 4.28 | Cl 76% | 0.29 | 0.35 | 0.70 | 0.45 |
| 54 | 4.53 | Cl 73% | 0.18 | 0.48 | 0.63 | 0.43 |
| 55 | 4.54 | Cl 81% | 0.36 | 0.56 | 0.74 | 0.55 |
| 56 | 4.62 | Cl 79% | 0.41 | 0.53 | 0.31 | 0.42 |
| 57 | 4.71 | Cl 82% | 0.13 | 0.35 | 0.14 | 0.20 |
| 58 | 4.80 | Cl 81% | 0.30 | 0.22 | 0.07 | 0.20 |
| 59 | 4.84 | Cl 82% | 0.34 | 0.08 | 0.12 | 0.18 |
| 60 | 4.86 | Cl 82% | 0.28 | 0.23 | 0.22 | 0.24 |
| 61 | 4.89 | Cl 82% | 0.34 | 0.04 | 0.17 | 0.18 |
| 62 | 4.93 | Cl 85% | 0.34 | 0.13 | 0.32 | 0.26 |
| 63 | 5.06 | Cl 61% | −0.03 | 0.07 | 0.23 | 0.09 |
| 64 | 5.10 | Cl 85% | 0.13 | 0.27 | 0.32 | 0.24 |
| 65 | 5.18 | Cl 86% | 1.04 | 0.42 | 0.57 | 0.67 |
| 66 | 5.27 | Cl 88% | 0.74 | 0.36 | 0.17 | 0.42 |
| 67 | 5.39 | Cl 88% | 0.57 | 0.53 | 0.77 | 0.62 |
| 68 | 5.53 | Cl 91% | 0.77 | 0.70 | 0.82 | 0.76 |
| 69 | 5.71 | Cl 96% | 0.69 | 0.54 | 0.36 | 0.53 |
| 70 | 5.77 | Cl 88% | 0.66 | 0.77 | 1.15 | 0.86 |
| 71 | 5.84 | Cl 96% | 0.80 | 0.56 | 0.82 | 0.73 |
| 72 | 5.94 | Cl 95% | 0.08 | 0.38 | 0.46 | 0.31 |
| 73 | 5.95 | Cl 93% | −0.05 | 0.47 | 0.49 | 0.30 |
| 74 | 6.03 | Cl 91% | 0.38 | 0.53 | 0.54 | 0.48 |
| 75 | 6.45 | Cl 90% | 0.64 | 1.08 | 1.02 | 0.91 |
| 76 | 6.49 | Cl 95% | 0.82 | 1.23 | 0.59 | 0.88 |
| 77 | 6.56 | Cl 89% | 1.01 | 1.05 | 0.37 | 0.81 |
| 78 | 6.61 | Cl 89% | −0.13 | 0.68 | 0.13 | 0.22 |
| 79 | 6.72 | Cl 87% | −0.10 | 0.68 | 0.20 | 0.26 |
| 80 | 7.08 | Cl 98% | 0.13 | 0.51 | 0.22 | 0.29 |
| 81 | 7.17 | Cl 97% | 0.48 | 1.04 | 0.66 | 0.73 |
| 82 | 7.63 | Cl 95% | 0.15 | 0.80 | 0.32 | 0.42 |
| 83 | 7.70 | Cl 96% | 0.23 | 0.50 | 0.64 | 0.46 |
| 84 | 7.85 | Cl 92% | 0.47 | 0.34 | 0.55 | 0.45 |
| 85 | 7.98 | Cl 95% | 0.38 | 0.36 | 0.20 | 0.31 |
| 86 | 8.09 | Cl 97% | 0.38 | 0.44 | 0.42 | 0.41 |
| 87 | 8.23 | Cl 95% | 0.32 | 0.19 | 0.49 | 0.33 |
| 88 | 8.32 | Cl 96% | 0.29 | 0.24 | 0.59 | 0.37 |
| 89 | 9.63 | Cl 77% | 0.25 | 0.15 | 0.15 | 0.19 |
| 90 | 10.04 | Cl 77% | 0.24 | 0.06 | 0.01 | 0.10 |
| 91 | 10.41 | Cl 83% | 0.05 | −0.06 | 0.15 | 0.04 |
| 92 | 10.54 | Cl 82% | 0.06 | 0.11 | 0.14 | 0.10 |
| 93 | 10.90 | Cl 89% | 0.16 | 0.09 | 0.13 | 0.13 |
| 94 | 11.02 | Cl 73% | 0.23 | 0.14 | 0.14 | 0.17 |
| 95 | 11.24 | Cl 71% | 0.10 | 0.03 | 0.18 | 0.10 |
| 96 | 11.32 | Cl 76% | 0.00 | −0.11 | 0.01 | −0.03 |
| 97 | 11.41 | Cl 67% | 0.06 | 0.06 | 0.17 | 0.10 |
| 98 | 11.56 | Cl 78% | 0.07 | 0.12 | 0.17 | 0.12 |
| 99 | 11.76 | Cl 76% | 0.14 | 0.08 | 0.13 | 0.12 |
| 100 | 11.85 | Cl 79% | 0.09 | 0.17 | 0.19 | 0.15 |
| 101 | 11.96 | Cl 81% | 0.19 | 0.09 | −0.02 | 0.09 |
| 102 | 12.01 | Cl 77% | 0.20 | 0.19 | 0.16 | 0.18 |
| 103 | 12.21 | Cl 79% | 0.21 | 0.05 | 0.11 | 0.12 |
| 104 | 12.32 | Cl 68% | 0.10 | 0.13 | 0.11 | 0.11 |
| 105 | 12.48 | Cl 73% | 0.16 | 0.13 | 0.12 | 0.14 |
| 106 | 12.78 | Cl 74% | 0.06 | 0.21 | 0.31 | 0.19 |
| 107 | 12.83 | Cl 70% | 0.13 | 0.08 | 0.17 | 0.13 |
| 108 | 12.91 | Cl 69% | 0.19 | 0.17 | 0.26 | 0.21 |

Over the whole mesh, with the branches numbered by frequency at each wave vector:

| Branch | Range (THz) | Mean γ | Its standard deviation | Heat capacity at 300 K (k) | Mostly |
| --- | --- | --- | --- | --- | --- |
| 1 | 0.20i to 0.63 | 1.77 | 2.86 | 0.968 | Ag 51% |
| 2 | 0.12i to 0.70 | 0.50 | 1.86 | 0.994 | Ag 54% |
| 3 | 0.28 to 0.84 | 1.92 | 1.31 | 0.999 | Ag 43% |
| 4 | 0.55 to 0.88 | 2.06 | 0.98 | 0.999 | Ag 42% |
| 5 | 0.58 to 0.93 | 2.67 | 0.81 | 0.999 | Cl 42% |
| 6 | 0.70 to 0.96 | 2.54 | 0.84 | 0.998 | Cl 45% |
| 7 | 0.74 to 1.04 | 3.06 | 0.59 | 0.998 | Cl 52% |
| 8 | 0.81 to 1.08 | 2.96 | 0.54 | 0.998 | Cl 55% |
| 9 | 0.88 to 1.13 | 2.90 | 0.48 | 0.998 | Cl 55% |
| 10 | 0.91 to 1.17 | 2.94 | 0.43 | 0.998 | Cl 55% |
| 11 | 0.98 to 1.21 | 2.80 | 0.42 | 0.997 | Cl 56% |
| 12 | 1.09 to 1.28 | 3.08 | 0.43 | 0.997 | Cl 59% |
| 13 | 1.17 to 1.33 | 3.25 | 0.43 | 0.997 | Cl 63% |
| 14 | 1.24 to 1.38 | 3.22 | 0.28 | 0.996 | Cl 65% |
| 15 | 1.32 to 1.44 | 3.08 | 0.24 | 0.996 | Cl 68% |
| 16 | 1.37 to 1.47 | 3.16 | 0.22 | 0.996 | Cl 70% |
| 17 | 1.42 to 1.54 | 3.09 | 0.33 | 0.995 | Cl 71% |
| 18 | 1.47 to 1.58 | 3.04 | 0.26 | 0.995 | Cl 72% |
| 19 | 1.52 to 1.60 | 2.94 | 0.47 | 0.995 | Cl 72% |
| 20 | 1.56 to 1.66 | 2.91 | 0.39 | 0.994 | Cl 71% |
| 21 | 1.63 to 1.74 | 2.78 | 0.41 | 0.994 | Cl 77% |
| 22 | 1.69 to 1.79 | 2.58 | 0.30 | 0.994 | Cl 79% |
| 23 | 1.73 to 1.82 | 2.24 | 0.25 | 0.993 | Cl 79% |
| 24 | 1.78 to 1.90 | 2.17 | 0.28 | 0.993 | Cl 77% |
| 25 | 1.86 to 1.97 | 2.04 | 0.19 | 0.992 | Cl 82% |
| 26 | 1.96 to 2.06 | 2.14 | 0.20 | 0.991 | Cl 78% |
| 27 | 2.02 to 2.10 | 2.04 | 0.22 | 0.991 | Cl 80% |
| 28 | 2.07 to 2.14 | 2.22 | 0.13 | 0.991 | Cl 79% |
| 29 | 2.11 to 2.22 | 2.32 | 0.16 | 0.990 | Cl 81% |
| 30 | 2.15 to 2.29 | 2.03 | 0.14 | 0.990 | Cl 89% |
| 31 | 2.26 to 2.37 | 1.62 | 0.16 | 0.989 | Cl 78% |
| 32 | 2.40 to 2.52 | 1.50 | 0.27 | 0.987 | Cl 76% |
| 33 | 2.51 to 2.57 | 1.24 | 0.20 | 0.986 | Cl 69% |
| 34 | 2.58 to 2.69 | 1.30 | 0.34 | 0.985 | Cl 72% |
| 35 | 2.67 to 2.77 | 1.32 | 0.17 | 0.984 | Cl 79% |
| 36 | 2.70 to 2.86 | 1.30 | 0.20 | 0.984 | Cl 77% |
| 37 | 2.84 to 2.97 | 1.05 | 0.16 | 0.982 | Cl 76% |
| 38 | 2.94 to 3.01 | 0.95 | 0.12 | 0.981 | Cl 81% |
| 39 | 3.03 to 3.11 | 1.07 | 0.09 | 0.980 | Cl 85% |
| 40 | 3.05 to 3.15 | 1.04 | 0.07 | 0.980 | Cl 82% |
| 41 | 3.19 to 3.27 | 0.86 | 0.06 | 0.978 | Cl 93% |
| 42 | 3.26 to 3.35 | 1.04 | 0.07 | 0.977 | Cl 93% |
| 43 | 3.39 to 3.50 | 0.95 | 0.17 | 0.975 | Cl 87% |
| 44 | 3.45 to 3.54 | 1.04 | 0.25 | 0.974 | Cl 89% |
| 45 | 3.68 to 3.74 | 0.75 | 0.15 | 0.971 | Cl 79% |
| 46 | 3.72 to 3.77 | 0.83 | 0.16 | 0.971 | Cl 77% |
| 47 | 3.77 to 3.84 | 0.82 | 0.13 | 0.970 | Cl 86% |
| 48 | 3.81 to 3.88 | 0.91 | 0.10 | 0.969 | Cl 87% |
| 49 | 3.90 to 3.99 | 0.87 | 0.21 | 0.967 | Cl 85% |
| 50 | 4.01 to 4.07 | 0.75 | 0.06 | 0.966 | Cl 82% |
| 51 | 4.05 to 4.12 | 0.81 | 0.07 | 0.965 | Cl 80% |
| 52 | 4.10 to 4.27 | 0.50 | 0.09 | 0.963 | Cl 77% |
| 53 | 4.26 to 4.32 | 0.45 | 0.04 | 0.962 | Cl 77% |
| 54 | 4.49 to 4.56 | 0.54 | 0.09 | 0.957 | Cl 79% |
| 55 | 4.54 to 4.67 | 0.37 | 0.08 | 0.956 | Cl 78% |
| 56 | 4.62 to 4.70 | 0.32 | 0.06 | 0.955 | Cl 77% |
| 57 | 4.68 to 4.77 | 0.17 | 0.04 | 0.954 | Cl 79% |
| 58 | 4.74 to 4.82 | 0.19 | 0.06 | 0.952 | Cl 80% |
| 59 | 4.80 to 4.87 | 0.26 | 0.06 | 0.952 | Cl 82% |
| 60 | 4.83 to 4.89 | 0.23 | 0.04 | 0.951 | Cl 81% |
| 61 | 4.85 to 4.94 | 0.28 | 0.03 | 0.950 | Cl 89% |
| 62 | 4.91 to 4.98 | 0.29 | 0.06 | 0.949 | Cl 86% |
| 63 | 5.06 to 5.10 | 0.10 | 0.02 | 0.947 | Cl 63% |
| 64 | 5.08 to 5.12 | 0.21 | 0.03 | 0.946 | Cl 82% |
| 65 | 5.15 to 5.24 | 0.54 | 0.09 | 0.944 | Cl 87% |
| 66 | 5.24 to 5.31 | 0.58 | 0.07 | 0.943 | Cl 87% |
| 67 | 5.36 to 5.43 | 0.59 | 0.03 | 0.940 | Cl 89% |
| 68 | 5.41 to 5.54 | 0.69 | 0.04 | 0.938 | Cl 92% |
| 69 | 5.55 to 5.72 | 0.41 | 0.09 | 0.935 | Cl 94% |
| 70 | 5.70 to 5.79 | 0.74 | 0.05 | 0.933 | Cl 90% |
| 71 | 5.76 to 5.86 | 0.73 | 0.04 | 0.931 | Cl 95% |
| 72 | 5.94 to 5.96 | 0.25 | 0.02 | 0.928 | Cl 96% |
| 73 | 5.95 to 6.02 | 0.48 | 0.04 | 0.927 | Cl 92% |
| 74 | 6.03 to 6.32 | 0.54 | 0.04 | 0.922 | Cl 87% |
| 75 | 6.36 to 6.46 | 0.92 | 0.02 | 0.917 | Cl 91% |
| 76 | 6.50 to 6.60 | 0.70 | 0.19 | 0.913 | Cl 90% |
| 77 | 6.56 to 6.64 | 0.56 | 0.21 | 0.912 | Cl 88% |
| 78 | 6.61 to 6.70 | 0.42 | 0.18 | 0.911 | Cl 89% |
| 79 | 6.69 to 6.79 | 0.57 | 0.26 | 0.909 | Cl 90% |
| 80 | 7.08 to 7.09 | 0.29 | 0.01 | 0.900 | Cl 98% |
| 81 | 7.17 to 7.36 | 0.62 | 0.04 | 0.894 | Cl 97% |
| 82 | 7.63 to 7.69 | 0.49 | 0.04 | 0.884 | Cl 96% |
| 83 | 7.69 to 7.78 | 0.51 | 0.03 | 0.882 | Cl 94% |
| 84 | 7.82 to 7.92 | 0.46 | 0.02 | 0.878 | Cl 94% |
| 85 | 7.99 to 8.06 | 0.43 | 0.07 | 0.873 | Cl 96% |
| 86 | 8.09 to 8.20 | 0.34 | 0.03 | 0.870 | Cl 96% |
| 87 | 8.23 to 8.30 | 0.35 | 0.02 | 0.866 | Cl 95% |
| 88 | 8.30 to 8.38 | 0.35 | 0.02 | 0.864 | Cl 96% |
| 89 | 9.64 to 9.86 | 0.16 | 0.03 | 0.820 | Cl 77% |
| 90 | 9.99 to 10.12 | 0.10 | 0.02 | 0.809 | Cl 79% |
| 91 | 10.18 to 10.47 | −0.01 | 0.04 | 0.801 | Cl 82% |
| 92 | 10.52 to 10.76 | 0.10 | 0.01 | 0.792 | Cl 81% |
| 93 | 10.88 to 10.93 | 0.13 | 0.01 | 0.781 | Cl 88% |
| 94 | 11.02 to 11.13 | 0.08 | 0.04 | 0.775 | Cl 74% |
| 95 | 11.16 to 11.33 | 0.02 | 0.05 | 0.769 | Cl 74% |
| 96 | 11.29 to 11.50 | 0.12 | 0.05 | 0.764 | Cl 73% |
| 97 | 11.43 to 11.60 | 0.13 | 0.02 | 0.759 | Cl 78% |
| 98 | 11.52 to 11.86 | 0.13 | 0.03 | 0.753 | Cl 75% |
| 99 | 11.70 to 11.95 | 0.11 | 0.03 | 0.749 | Cl 75% |
| 100 | 11.85 to 11.99 | 0.12 | 0.03 | 0.745 | Cl 80% |
| 101 | 11.92 to 12.07 | 0.14 | 0.04 | 0.742 | Cl 79% |
| 102 | 11.96 to 12.21 | 0.10 | 0.02 | 0.739 | Cl 77% |
| 103 | 12.09 to 12.33 | 0.12 | 0.02 | 0.734 | Cl 73% |
| 104 | 12.32 to 12.52 | 0.15 | 0.02 | 0.727 | Cl 74% |
| 105 | 12.47 to 12.76 | 0.14 | 0.02 | 0.720 | Cl 71% |
| 106 | 12.74 to 12.86 | 0.17 | 0.03 | 0.713 | Cl 72% |
| 107 | 12.81 to 13.17 | 0.20 | 0.02 | 0.708 | Cl 71% |
| 108 | 12.91 to 13.37 | 0.17 | 0.02 | 0.701 | Cl 64% |

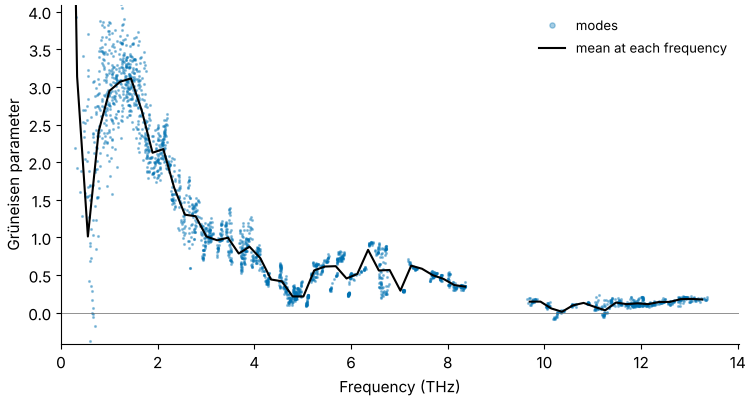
The volume Grüneisen parameters of 2,500 modes of S3 picked at random from the mesh, of which 17 lie outside the plot. A positive one softens as the crystal swells. Modes with a negative one hold 1.6% of the heat capacity at 300 K.

#### Expansion to first order

Warming at a fixed cell builds up a thermal pressure, positive in compression, whose slope with temperature is Σ c·γᵢ/V over the modes, where c is a mode's heat capacity. Letting the cell yield turns that into α = S·Σ c·γ/V. At 300 K, Cv = 2.7682 k per atom and V = 25.312 Å³ per atom, so Cv/V = 1.5099 MPa/K.

| Direction | γ, weighted by heat capacity | Thermal pressure's slope (MPa/K) | α (10⁻⁶/K) |
| --- | --- | --- | --- |
| xx | 1.263 | 1.907 | 66.86 |
| yy | 1.128 | 1.703 | 35.63 |
| zz | 1.061 | 1.601 | 24.56 |
| yz | −0.112 | −0.169 | −19.54 |
| xz | −0.142 | −0.215 | −54.14 |
| xy | −0.003 | −0.004 | −18.73 |

The first three add up to a volume coefficient of 127.0×10⁻⁶/K, and the shears are engineering strains. The tensor's principal values are 5.8, 40.8, 80.5×10⁻⁶/K. Zero-point motion alone swells the static cell by 0.79% in volume. The heat capacity at constant pressure adds T·V·α·C·α, which is 0.1334 k per atom at 300 K.

| T (K) | γ = αBV/Cv | α along a (10⁻⁶/K) | along b | along c | α volume | Volume over the static one (%) | Cp (J/(K mol of atoms)) |
| --- | --- | --- | --- | --- | --- | --- | --- |
| 30 | 2.347 | 39.47 | 16.54 | 4.57 | 62.32 | 0.875 | 5.611 |
| 40 | 2.143 | 46.84 | 20.47 | 8.13 | 77.26 | 0.945 | 7.637 |
| 50 | 1.965 | 51.66 | 23.29 | 10.83 | 87.64 | 1.028 | 9.465 |
| 75 | 1.666 | 58.27 | 27.93 | 15.18 | 103.29 | 1.269 | 13.213 |
| 100 | 1.495 | 61.48 | 30.67 | 17.65 | 111.75 | 1.538 | 16.001 |
| 125 | 1.387 | 63.31 | 32.35 | 19.19 | 116.83 | 1.825 | 18.099 |
| 150 | 1.315 | 64.46 | 33.42 | 20.22 | 120.11 | 2.121 | 19.691 |
| 200 | 1.231 | 65.77 | 34.63 | 21.46 | 123.89 | 2.732 | 21.858 |
| 250 | 1.186 | 66.45 | 35.24 | 22.13 | 125.88 | 3.357 | 23.212 |
| 300 | 1.160 | 66.85 | 35.59 | 22.53 | 127.04 | 3.990 | 24.125 |
| 350 | 1.143 | 67.10 | 35.81 | 22.79 | 127.78 | 4.627 | 24.789 |
| 400 | 1.132 | 67.27 | 35.95 | 22.96 | 128.27 | 5.267 | 25.304 |

Under 30 K the mesh is too coarse for the few modes that count. By 450 K the strain from warming has passed 1.7% in the mean or 3% in one direction, and a theory of first order gives no value.

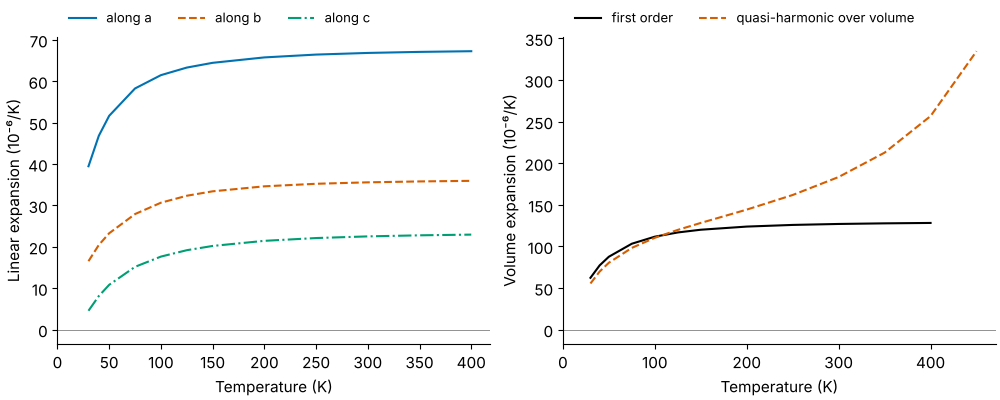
The coefficients of thermal expansion of S3, along the conventional cell's axes to first order (left) and of its volume (right). The first-order curves end before the strain from warming passes 1.7% in the mean or 3% in one direction. The quasi-harmonic curve ends where its least free energy leaves the volumes in the fit, or at 1,000 K.

#### The quasi-harmonic approximation over volume

At each of these volumes the cell's shape and the atoms were relaxed in the static potential, and the phonons were calculated again. Energies are in meV per atom, the static one being measured from the static minimum.

| Change (%) | Volume (Å³/atom) | Static energy | Static pressure (GPa) | Lowest mode (THz) | Mean (THz) | Phonons' free energy at 0 K | 300 K | 600 K | 900 K | In the fit |
| --- | --- | --- | --- | --- | --- | --- | --- | --- | --- | --- |
| −3.5 | 24.426 | 1.53 | 0.589 | 0.19i | 5.338 | 33.12 | −30.08 | −172.70 | −354.79 | no |
| −2.0 | 24.806 | 0.47 | 0.309 | 0.19i | 5.286 | 32.79 | −31.55 | −175.58 | −359.10 | no |
| −1.0 | 25.059 | 0.11 | 0.146 | 0.20i | 5.252 | 32.58 | −32.59 | −177.63 | −362.16 | no |
| 0.0 | 25.312 | 0.00 | 0.000 | 0.20i | 5.220 | 32.38 | −33.72 | −179.83 | −365.44 | yes |
| 1.0 | 25.565 | 0.10 | −0.131 | 0.20i | 5.195 | 32.23 | −34.40 | −181.16 | −367.43 | yes |
| 2.0 | 25.818 | 0.41 | −0.248 | 0.21i | 5.170 | 32.08 | −35.18 | −182.69 | −369.71 | yes |
| 3.5 | 26.198 | 1.18 | −0.400 | 0.23i | 5.136 | 31.86 | −36.37 | −185.05 | −373.24 | yes |
| 5.0 | 26.578 | 2.28 | −0.525 | 0.24i | 5.107 | 31.68 | −37.45 | −187.16 | −376.39 | yes |
| 7.0 | 27.084 | 4.16 | −0.659 | 0.25i | 5.070 | 31.45 | −39.01 | −190.23 | −380.98 | yes |
| 9.5 | 27.717 | 7.00 | −0.770 | 0.28i | 5.031 | 31.21 | −40.91 | −193.99 | −386.59 | yes |

Modes that are imaginary or under 0.1 THz are left out of the sums, and take their entropy with them. So the fit uses the longest run of volumes round the static one in which a real lowest mode keeps a third of its frequency, the share that is left out changes by under 0.05%, the cell relaxed, and the results lie on smooth curves.

The static energy is fitted by a third-order Birch–Murnaghan curve, which gives the calculated pressures within 0.01 GPa, and the phonons' free energy by a parabola, which misses it at 300 K by at most 0.043 meV per atom. Their sum F is least at the equilibrium volume. There B = V·∂²F/∂V², α = (∂s/∂V)/B with s the entropy, and Cp = Cv + T·V·B·α².

| T (K) | Volume (Å³/atom) | B (GPa) | α volume (10⁻⁶/K) | The same to first order | Cp (J/(K mol of atoms)) |
| --- | --- | --- | --- | --- | --- |
| 0 | 25.4996 | 13.4 | 0.0 | 0.0 | 0.000 |
| 50 | 25.5525 | 12.9 | 80.4 | 87.6 | 9.511 |
| 75 | 25.6102 | 12.6 | 98.3 | 103.3 | 13.236 |
| 100 | 25.6775 | 12.1 | 110.4 | 111.7 | 16.007 |
| 125 | 25.7515 | 11.7 | 119.9 | 116.8 | 18.094 |
| 150 | 25.8314 | 11.3 | 128.3 | 120.1 | 19.684 |
| 200 | 26.0082 | 10.4 | 144.3 | 123.9 | 21.880 |
| 250 | 26.2077 | 9.4 | 161.9 | 125.9 | 23.321 |
| 300 | 26.4338 | 8.4 | 183.5 | 127.0 | 24.406 |
| 350 | 26.6959 | 7.3 | 212.8 | 127.8 | 25.376 |
| 400 | 27.0091 | 6.1 | 256.7 | 128.3 | 26.443 |
| 450 | 27.4053 | 4.7 | 334.7 | none | 27.968 |

By 500 K the least free energy has left the volumes in the fit, and no value is given.

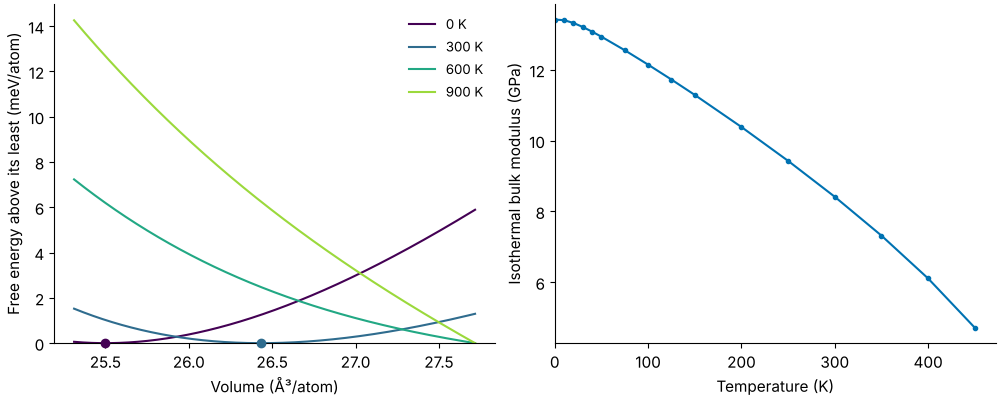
The fitted quasi-harmonic free energy of S3 against volume, each curve measured from its own lowest value, with a dot on each minimum that lies inside the range (left). The bulk modulus is the curvature at the minimum (right).

#### Error bars

The first-order calculation was repeated with a supercell of 792 atoms, a mesh of 8×6×4 and strains of ±1.0%. Its lowest mode is 0.27i THz. At 300 K the two runs give the following.

| Run | α along a (10⁻⁶/K) | along b | along c | α volume | γ = αBV/Cv | Static B (GPa) | Cp (J/(K mol of atoms)) | Entropy (J/(K mol of atoms)) |
| --- | --- | --- | --- | --- | --- | --- | --- | --- |
| Main | 66.85 | 35.59 | 22.53 | 127.04 | 1.16 | 13.78 | 24.13 | 37.86 |
| Repeated | 65.88 | 41.11 | 21.36 | 130.20 | 1.20 | 13.85 | 24.16 | 37.83 |

The fit over volume was repeated without an outer volume.

| Fit | B (GPa) | α volume (10⁻⁶/K) |
| --- | --- | --- |
| All volumes | 8.41 | 183.48 |
| Without the largest | 8.26 | 187.59 |

| Value | Source | Arithmetic | Change |
| --- | --- | --- | --- |
| Volume expansion, first order (10⁻⁶/K) | supercell, mesh and strain | 130.20 − 127.04 | 3.16 |
| Volume expansion, first order (10⁻⁶/K) | the two theories | 183.48 − 127.04 | 56.44 |
| Volume expansion, quasi-harmonic over volume (10⁻⁶/K) | the two theories | 127.04 − 183.48 | −56.44 |
| Volume expansion, quasi-harmonic over volume (10⁻⁶/K) | the fit's range | 187.59 − 183.48 | 4.11 |
| Grüneisen parameter, αBV/Cv | supercell, mesh and strain | 1.20 − 1.16 | 0.04 |
| Grüneisen parameter, αBV/Cv | the two theories | 56.44 × 0.0091, which is BV/Cv in 10⁶ K | 0.51 |
| Cp (J/(K mol of atoms)) | supercell, mesh and strain | 24.16 − 24.13 | 0.03 |
| Cp (J/(K mol of atoms)) | the expansion's bar | 2 × 56.53/127.04 × 1.11, which is Cp − Cv | 0.99 |
| Vibrational entropy (J/(K mol of atoms)) | supercell, mesh and strain | 37.83 − 37.86 | −0.03 |
| Static bulk modulus (GPa) | supercell, mesh and strain | 13.85 − 13.78 | 0.07 |
| Bulk modulus, quasi-harmonic over volume (GPa) | the fit's range | 8.26 − 8.41 | −0.15 |

A value's bar is the root of the sum of the squares of its changes, and at least one in the last place that is printed.

### The polymorph's values

| At 300 K | Value | Error bar | The bar covers |
| --- | --- | --- | --- |
| Volume expansion, first order (10⁻⁶/K) | 127.0 | ±56.5 | supercell, mesh and strain; the two theories |
| Volume expansion, quasi-harmonic over volume (10⁻⁶/K) | 183.5 | ±56.6 | the two theories; the fit's range |
| Grüneisen parameter, αBV/Cv | 1.16 | ±0.51 | supercell, mesh and strain; the two theories |
| Cp (J/(K mol of atoms)) | 24.13 | ±0.99 | supercell, mesh and strain; the expansion's bar |
| Vibrational entropy (J/(K mol of atoms)) | 37.86 | ±0.03 | supercell, mesh and strain |
| Static bulk modulus (GPa) | 13.8 | ±0.1 | supercell, mesh and strain |
| Bulk modulus, quasi-harmonic over volume (GPa) | 8.4 | ±0.1 | the fit's range |
| Cp (J/(g K)) | 0.488 | ±0.020 | supercell, mesh and strain; the expansion's bar |
| Debye temperature of the hot limit, from the mean square frequency (K) | 395 | not calculated | nothing |

The linear expansion of S3 at 300 K, to first order and in 10⁻⁶/K, is:

| Run | Along a | Along b | Along c | Least principal value | Middle | Greatest |
| --- | --- | --- | --- | --- | --- | --- |
| Main | 66.9 | 35.6 | 22.5 | 5.8 | 40.8 | 80.5 |
| Repeated with other settings | 65.9 | 41.1 | 21.4 | 5.8 | 44.9 | 79.5 |

As a test, six supercells were drawn from the harmonic phonons' own distribution of displacements, with zero-point motion. This is the rms force that the harmonic constants miss in them, as a share of the whole, at the first of 100, 300 and 600 K where it passes 40%. The test's supercell is smaller than the phonons', and has harmonic constants of its own. A large share need not shift an element's mean frequency much.

| T (K) | All atoms of S3 | Cl | Nb | Ag |
| --- | --- | --- | --- | --- |
| 100 | 20% | 20% | 19% | 44% |
| 600 | 59% | 60% | 39% | 86% |

No bar covers anharmonicity beyond the quasi-harmonic level or the functional's error. With the force constants interpolated between the supercell's own wave vectors, S3 has imaginary modes down to 0.26i THz, which are left out of any sum that meets them. At q = (0, 1/8, −1/4) in the conventional cell's reciprocal axes, interpolation gives 0.26i THz, and a supercell that holds that wave vector gives 0.25 THz. So that mode is an artefact of the interpolation. In S3 59% of the rms force at 600 K isn't harmonic, so its values at that temperature and above are rough. For Ag in S3 44% of the rms force isn't harmonic at 100 K, so that element's motion is rough from there. No separate long-range electric term is added to the phonons, so the splitting of longitudinal from transverse optical modes is missing at Γ and rough near it. Values above room temperature assume that the phase survives.

## Thermal conductivity of the lattice of polymorph S3

The phonons here are calculated in the learned interatomic potential that was used for the structure search.

Phonons carry heat in two ways. Each mode travels as a particle until it is scattered, which gives κ = Σ c·v·v·τ/V from its heat capacity c, group velocity v and lifetime τ. Where branches lie closer together than their widths, heat also passes between them like a wave. That second part, the coherence, comes from the terms of the Green–Kubo formula that join two different branches at one wave vector, each weighted by a Lorentzian of their difference in frequency with the sum of their widths. It is negligible in simple crystals, but its share grows with temperature, and it can dominate in large or soft cells. Both need the modes' widths, and so the cubic part of the energy.

### Polymorph S3

The structure (36 atoms in the primitive cell) is at rest in the potential, and its harmonic constants come from a supercell of 1728 atoms.

#### How anharmonic it is

Six supercells were drawn at each temperature from the harmonic phonons' own distribution of displacements, with zero-point motion and without modes under 0.3 THz. The measure is the rms of the force that the harmonic constants miss, over the rms of the whole force. The test's supercell is smaller than the phonons', and has harmonic constants of its own. Perturbation theory is taken here to be rough where that passes 0.4.

| T (K) | All atoms | Cl | Nb | Ag |
| --- | --- | --- | --- | --- |
| 100 | 0.204 | 0.202 | 0.185 | 0.436 |
| 300 | 0.387 | 0.388 | 0.289 | 0.744 |
| 600 | 0.591 | 0.602 | 0.391 | 0.858 |

#### Third-order force constants

Each atom of the primitive cell was moved by ±0.03 Å along each axis, together with each atom within 6.23 Å of it, in a supercell of 144 atoms. That took 49,608 supercells. From the force F on a third atom, Φ = −[F(+,+) − F(+,−) − F(−,+) + F(−,−)]/(4h²), where h is the step. The constants were kept for the 24,900 ordered sets of three atoms, the first in the primitive cell, that all lie within that range of one another. They should not depend on the order of the three, and averaging over the orders changed them by 0.70%. They should also sum to zero over any one atom, since moving the whole crystal costs nothing. The cut-off breaks that rule slightly, and restoring it changed them by 1.11%.

#### Widths

A mode decays into two others, or merges with one, at a rate given by the golden rule, and its width is that rate over 2π. The sum runs over a mesh of 144 wave vectors, of which 74 are distinct, with tetrahedra for the conservation of energy. Natural isotopes add a width that doesn't depend on temperature. Widths here are full widths in THz, and a lifetime is τ = 1/(2π × width). These are the optical modes at Γ. The rule fails for a mode that is wider than its frequency, and overstates the isotopes' width in a flat branch. No separate long-range electric term is added to the phonons, so the splitting of longitudinal from transverse optical modes is missing at Γ and rough near it.

| Mode | THz | Width at 100 K | 300 K | 600 K | From isotopes | Lifetime at 300 K (ps) |
| --- | --- | --- | --- | --- | --- | --- |
| 4 | 0.61 | 0.0541 | 0.1699 | 0.3415 | 0.0001 | 0.936 |
| 5 | 0.69 | 0.0386 | 0.1207 | 0.2425 | 0.0000 | 1.32 |
| 6 | 0.72 | 0.0801 | 0.2504 | 0.5031 | 0.0001 | 0.635 |
| 7 | 0.78 | 0.0449 | 0.1399 | 0.2808 | 0.0000 | 1.14 |
| 8 | 0.91 | 0.0235 | 0.0733 | 0.1472 | 0.0001 | 2.17 |
| 9 | 0.95 | 0.0546 | 0.1699 | 0.3413 | 0.0001 | 0.936 |
| 10 | 0.98 | 0.0523 | 0.1641 | 0.3298 | 0.0001 | 0.969 |
| 11 | 1.05 | 0.0445 | 0.1399 | 0.2813 | 0.0001 | 1.14 |
| 12 | 1.19 | 0.0434 | 0.1469 | 0.2989 | 0.0003 | 1.08 |
| 13 | 1.32 | 0.0715 | 0.2219 | 0.4454 | 0.0002 | 0.717 |
| 14 | 1.38 | 0.0579 | 0.1797 | 0.3608 | 0.0004 | 0.884 |
| 15 | 1.42 | 0.0571 | 0.1775 | 0.3564 | 0.0003 | 0.895 |
| 16 | 1.44 | 0.1127 | 0.3419 | 0.6848 | 0.0006 | 0.465 |
| 17 | 1.53 | 0.1018 | 0.3145 | 0.6312 | 0.0004 | 0.505 |
| 18 | 1.54 | 0.0932 | 0.2903 | 0.5830 | 0.0008 | 0.547 |
| 19 | 1.57 | 0.0596 | 0.1851 | 0.3717 | 0.0006 | 0.857 |
| 20 | 1.62 | 0.0724 | 0.2235 | 0.4485 | 0.0009 | 0.709 |
| 21 | 1.65 | 0.0606 | 0.1877 | 0.3769 | 0.0010 | 0.843 |
| 22 | 1.71 | 0.0996 | 0.3066 | 0.6151 | 0.0004 | 0.518 |
| 23 | 1.77 | 0.0991 | 0.3083 | 0.6193 | 0.0020 | 0.513 |
| 24 | 1.84 | 0.1353 | 0.4156 | 0.8335 | 0.0021 | 0.381 |
| 25 | 1.91 | 0.1207 | 0.3851 | 0.7758 | 0.0002 | 0.413 |
| 26 | 1.98 | 0.0770 | 0.2474 | 0.4987 | 0.0007 | 0.641 |
| 27 | 2.04 | 0.0741 | 0.2391 | 0.4826 | 0.0012 | 0.662 |
| 28 | 2.10 | 0.0846 | 0.2745 | 0.5538 | 0.0074 | 0.565 |
| 29 | 2.14 | 0.0750 | 0.2411 | 0.4860 | 0.0036 | 0.650 |
| 30 | 2.16 | 0.1076 | 0.3305 | 0.6628 | 0.0011 | 0.480 |
| 31 | 2.34 | 0.1223 | 0.3919 | 0.7901 | 0.0035 | 0.402 |
| 32 | 2.50 | 0.1988 | 0.6223 | 1.2515 | 0.0003 | 0.256 |
| 33 | 2.56 | 0.1164 | 0.3597 | 0.7222 | 0.0044 | 0.437 |
| 34 | 2.65 | 0.1693 | 0.5235 | 1.0511 | 0.0049 | 0.301 |
| 35 | 2.67 | 0.1436 | 0.4471 | 0.8981 | 0.0025 | 0.354 |
| 36 | 2.69 | 0.1540 | 0.4816 | 0.9680 | 0.0009 | 0.330 |
| 37 | 2.89 | 0.1426 | 0.4537 | 0.9139 | 0.0031 | 0.348 |
| 38 | 2.98 | 0.0958 | 0.3100 | 0.6251 | 0.0253 | 0.475 |
| 39 | 3.06 | 0.0697 | 0.2254 | 0.4555 | 0.0062 | 0.687 |
| 40 | 3.10 | 0.1077 | 0.3400 | 0.6842 | 0.0103 | 0.454 |
| 41 | 3.25 | 0.1540 | 0.4841 | 0.9741 | 0.0129 | 0.320 |
| 42 | 3.33 | 0.0647 | 0.2024 | 0.4072 | 0.0266 | 0.695 |
| 43 | 3.48 | 0.1383 | 0.4298 | 0.8644 | 0.0131 | 0.359 |
| 44 | 3.52 | 0.1312 | 0.4142 | 0.8345 | 0.0156 | 0.370 |
| 45 | 3.71 | 0.0800 | 0.2504 | 0.5041 | 0.0196 | 0.589 |
| 46 | 3.76 | 0.0793 | 0.2428 | 0.4875 | 0.0150 | 0.617 |
| 47 | 3.83 | 0.1139 | 0.3613 | 0.7279 | 0.0078 | 0.431 |
| 48 | 3.88 | 0.1111 | 0.3460 | 0.6955 | 0.0051 | 0.453 |
| 49 | 3.94 | 0.1296 | 0.4216 | 0.8519 | 0.0174 | 0.363 |
| 50 | 4.02 | 0.1123 | 0.3435 | 0.6899 | 0.0033 | 0.459 |
| 51 | 4.08 | 0.0699 | 0.2108 | 0.4224 | 0.0128 | 0.712 |
| 52 | 4.12 | 0.0891 | 0.2809 | 0.5665 | 0.0066 | 0.553 |
| 53 | 4.28 | 0.0796 | 0.2421 | 0.4863 | 0.0581 | 0.530 |
| 54 | 4.53 | 0.0749 | 0.2352 | 0.4736 | 0.0194 | 0.625 |
| 55 | 4.54 | 0.0850 | 0.2706 | 0.5457 | 0.0660 | 0.473 |
| 56 | 4.62 | 0.0866 | 0.2655 | 0.5332 | 0.0023 | 0.594 |
| 57 | 4.71 | 0.0722 | 0.2267 | 0.4563 | 0.0133 | 0.663 |
| 58 | 4.80 | 0.0525 | 0.1667 | 0.3361 | 0.0282 | 0.817 |
| 59 | 4.84 | 0.0579 | 0.1807 | 0.3639 | 0.0323 | 0.747 |
| 60 | 4.86 | 0.0644 | 0.1928 | 0.3864 | 0.0148 | 0.766 |
| 61 | 4.89 | 0.0719 | 0.2167 | 0.4342 | 0.0086 | 0.706 |
| 62 | 4.93 | 0.0523 | 0.1574 | 0.3155 | 0.0216 | 0.889 |
| 63 | 5.06 | 0.0271 | 0.0846 | 0.1704 | 0.0045 | 1.79 |
| 64 | 5.10 | 0.0505 | 0.1478 | 0.2954 | 0.1208 | 0.593 |
| 65 | 5.18 | 0.1784 | 0.5266 | 1.0526 | 0.0024 | 0.301 |
| 66 | 5.27 | 0.1331 | 0.3966 | 0.7933 | 0.0242 | 0.378 |
| 67 | 5.39 | 0.1366 | 0.4004 | 0.7998 | 0.0394 | 0.362 |
| 68 | 5.53 | 0.1703 | 0.5002 | 1.0001 | 0.0275 | 0.302 |
| 69 | 5.71 | 0.1267 | 0.3718 | 0.7428 | 0.0295 | 0.397 |
| 70 | 5.77 | 0.2518 | 0.7651 | 1.5332 | 0.0516 | 0.195 |
| 71 | 5.84 | 0.1412 | 0.4061 | 0.8094 | 0.0467 | 0.352 |
| 72 | 5.94 | 0.1535 | 0.4324 | 0.8601 | 0.0000 | 0.368 |
| 73 | 5.95 | 0.1739 | 0.4935 | 0.9824 | 0.1345 | 0.253 |
| 74 | 6.03 | 0.1499 | 0.4305 | 0.8588 | 0.0000 | 0.370 |
| 75 | 6.45 | 0.3608 | 0.9908 | 1.9641 | 0.0237 | 0.157 |
| 76 | 6.49 | 0.1935 | 0.5495 | 1.0947 | 0.0000 | 0.290 |
| 77 | 6.56 | 0.1383 | 0.3970 | 0.7915 | 0.0745 | 0.338 |
| 78 | 6.61 | 0.1098 | 0.3350 | 0.6734 | 0.1313 | 0.341 |
| 79 | 6.72 | 0.1165 | 0.3529 | 0.7076 | 0.0773 | 0.370 |
| 80 | 7.08 | 0.1329 | 0.3956 | 0.7924 | the rule fails | none |
| 81 | 7.17 | 0.2277 | 0.6590 | 1.3161 | 0.0000 | 0.242 |
| 82 | 7.63 | 0.1747 | 0.4805 | 0.9539 | 0.1317 | 0.260 |
| 83 | 7.70 | 0.1675 | 0.4646 | 0.9232 | 0.0425 | 0.314 |
| 84 | 7.85 | 0.1485 | 0.4034 | 0.8001 | 0.1816 | 0.272 |
| 85 | 7.98 | 0.0914 | 0.2844 | 0.5738 | 0.0000 | 0.560 |
| 86 | 8.09 | 0.1665 | 0.4326 | 0.8529 | 0.0000 | 0.368 |
| 87 | 8.23 | 0.1799 | 0.4905 | 0.9717 | 0.0000 | 0.324 |
| 88 | 8.32 | 0.1596 | 0.4340 | 0.8606 | 0.1076 | 0.294 |
| 89 | 9.63 | 0.1571 | 0.3998 | 0.7850 | 0.0000 | 0.398 |
| 90 | 10.04 | 0.0784 | 0.1998 | 0.3928 | 0.1050 | 0.522 |
| 91 | 10.41 | 0.1270 | 0.3394 | 0.6709 | 0.0613 | 0.397 |
| 92 | 10.54 | 0.0635 | 0.1826 | 0.3645 | 0.0454 | 0.698 |
| 93 | 10.90 | 0.1074 | 0.2504 | 0.4863 | the rule fails | none |
| 94 | 11.02 | 0.0578 | 0.1617 | 0.3212 | 0.0000 | 0.984 |
| 95 | 11.24 | 0.0763 | 0.2081 | 0.4120 | 0.0638 | 0.585 |
| 96 | 11.32 | 0.0597 | 0.1542 | 0.3034 | 0.0148 | 0.942 |
| 97 | 11.41 | 0.0262 | 0.0732 | 0.1454 | 0.0150 | 1.80 |
| 98 | 11.56 | 0.0504 | 0.1326 | 0.2615 | 0.1219 | 0.625 |
| 99 | 11.76 | 0.0510 | 0.1408 | 0.2793 | 0.0511 | 0.829 |
| 100 | 11.85 | 0.0440 | 0.1133 | 0.2225 | 0.0505 | 0.972 |
| 101 | 11.96 | 0.0269 | 0.0689 | 0.1352 | 0.2170 | 0.557 |
| 102 | 12.01 | 0.0571 | 0.1366 | 0.2657 | 0.1222 | 0.615 |
| 103 | 12.21 | 0.0256 | 0.0646 | 0.1266 | 0.0547 | 1.33 |
| 104 | 12.32 | 0.0352 | 0.0874 | 0.1707 | 0.0002 | 1.82 |
| 105 | 12.48 | 0.0408 | 0.1015 | 0.1983 | 0.0086 | 1.45 |
| 106 | 12.78 | 0.0370 | 0.0865 | 0.1673 | 0.1258 | 0.750 |
| 107 | 12.83 | 0.0340 | 0.0796 | 0.1539 | 0.0882 | 0.949 |
| 108 | 12.91 | 0.0306 | 0.0725 | 0.1405 | 0.0475 | 1.33 |

Over the whole mesh at 300 K, with the branches numbered by frequency and the means weighted by heat capacity:

| Branch | Mean THz | Heat capacity (kJ/(m³ K)) | Mean speed (km/s) | Mean width (THz) | Particle conductivity (mW/(m K)) |
| --- | --- | --- | --- | --- | --- |
| 1 | 0.51 | 14.8 | 0.771 | 0.1088 | 18.1 |
| 2 | 0.58 | 15.0 | 0.685 | 0.1353 | 16.0 |
| 3 | 0.66 | 15.0 | 0.600 | 0.1282 | 5.8 |
| 4 | 0.73 | 15.1 | 0.496 | 0.1360 | 2.3 |
| 5 | 0.79 | 15.1 | 0.462 | 0.1346 | 1.8 |
| 6 | 0.85 | 15.1 | 0.429 | 0.1499 | 1.5 |
| 7 | 0.92 | 15.1 | 0.454 | 0.1344 | 1.6 |
| 8 | 0.97 | 15.1 | 0.390 | 0.1280 | 1.3 |
| 9 | 1.03 | 15.1 | 0.389 | 0.1378 | 1.2 |
| 10 | 1.08 | 15.1 | 0.355 | 0.1414 | 1.1 |
| 11 | 1.14 | 15.1 | 0.347 | 0.1638 | 0.9 |
| 12 | 1.20 | 15.1 | 0.294 | 0.1827 | 0.5 |
| 13 | 1.27 | 15.1 | 0.339 | 0.2038 | 0.6 |
| 14 | 1.33 | 15.1 | 0.290 | 0.1999 | 0.5 |
| 15 | 1.38 | 15.1 | 0.243 | 0.2178 | 0.3 |
| 16 | 1.43 | 15.1 | 0.255 | 0.2031 | 0.4 |
| 17 | 1.47 | 15.1 | 0.232 | 0.2089 | 0.3 |
| 18 | 1.52 | 15.1 | 0.214 | 0.2199 | 0.2 |
| 19 | 1.56 | 15.1 | 0.192 | 0.2376 | 0.2 |
| 20 | 1.62 | 15.1 | 0.210 | 0.2369 | 0.2 |
| 21 | 1.67 | 15.1 | 0.181 | 0.2660 | 0.1 |
| 22 | 1.74 | 15.1 | 0.201 | 0.3059 | 0.1 |
| 23 | 1.78 | 15.0 | 0.148 | 0.3077 | 0.1 |
| 24 | 1.84 | 15.0 | 0.179 | 0.3139 | 0.1 |
| 25 | 1.93 | 15.0 | 0.168 | 0.2849 | 0.1 |
| 26 | 2.00 | 15.0 | 0.153 | 0.3077 | 0.1 |
| 27 | 2.06 | 15.0 | 0.135 | 0.2803 | 0.1 |
| 28 | 2.11 | 15.0 | 0.141 | 0.3054 | 0.1 |
| 29 | 2.15 | 15.0 | 0.182 | 0.3048 | 0.1 |
| 30 | 2.22 | 15.0 | 0.196 | 0.2331 | 0.2 |
| 31 | 2.32 | 15.0 | 0.141 | 0.3692 | 0.1 |
| 32 | 2.44 | 15.0 | 0.157 | 0.4107 | 0.1 |
| 33 | 2.54 | 14.9 | 0.102 | 0.4194 | 0.0 |
| 34 | 2.64 | 14.9 | 0.153 | 0.4949 | 0.0 |
| 35 | 2.72 | 14.9 | 0.177 | 0.3993 | 0.1 |
| 36 | 2.78 | 14.9 | 0.202 | 0.4034 | 0.1 |
| 37 | 2.92 | 14.9 | 0.150 | 0.3792 | 0.1 |
| 38 | 2.98 | 14.9 | 0.104 | 0.2973 | 0.0 |
| 39 | 3.06 | 14.9 | 0.109 | 0.3120 | 0.0 |
| 40 | 3.11 | 14.8 | 0.114 | 0.2808 | 0.0 |
| 41 | 3.24 | 14.8 | 0.121 | 0.4842 | 0.0 |
| 42 | 3.31 | 14.8 | 0.115 | 0.2950 | 0.0 |
| 43 | 3.45 | 14.8 | 0.137 | 0.3742 | 0.0 |
| 44 | 3.51 | 14.8 | 0.114 | 0.4545 | 0.0 |
| 45 | 3.71 | 14.7 | 0.091 | 0.2947 | 0.0 |
| 46 | 3.74 | 14.7 | 0.088 | 0.2875 | 0.0 |
| 47 | 3.80 | 14.7 | 0.112 | 0.3530 | 0.0 |
| 48 | 3.85 | 14.7 | 0.119 | 0.3723 | 0.0 |
| 49 | 3.95 | 14.7 | 0.112 | 0.4296 | 0.0 |
| 50 | 4.04 | 14.6 | 0.114 | 0.3371 | 0.0 |
| 51 | 4.09 | 14.6 | 0.107 | 0.3498 | 0.0 |
| 52 | 4.20 | 14.6 | 0.194 | 0.3167 | 0.1 |
| 53 | 4.28 | 14.6 | 0.089 | 0.2921 | 0.0 |
| 54 | 4.53 | 14.5 | 0.087 | 0.3309 | 0.0 |
| 55 | 4.60 | 14.5 | 0.172 | 0.2917 | 0.1 |
| 56 | 4.66 | 14.5 | 0.127 | 0.2876 | 0.1 |
| 57 | 4.72 | 14.5 | 0.117 | 0.2344 | 0.1 |
| 58 | 4.79 | 14.4 | 0.109 | 0.2574 | 0.0 |
| 59 | 4.83 | 14.4 | 0.094 | 0.2436 | 0.0 |
| 60 | 4.85 | 14.4 | 0.093 | 0.2663 | 0.0 |
| 61 | 4.90 | 14.4 | 0.122 | 0.2151 | 0.1 |
| 62 | 4.96 | 14.4 | 0.107 | 0.2223 | 0.1 |
| 63 | 5.08 | 14.3 | 0.082 | 0.1359 | 0.0 |
| 64 | 5.10 | 14.3 | 0.056 | 0.2466 | 0.0 |
| 65 | 5.20 | 14.3 | 0.149 | 0.4559 | 0.0 |
| 66 | 5.28 | 14.3 | 0.140 | 0.5043 | 0.0 |
| 67 | 5.40 | 14.2 | 0.083 | 0.4279 | 0.0 |
| 68 | 5.48 | 14.2 | 0.154 | 0.4246 | 0.1 |
| 69 | 5.63 | 14.2 | 0.198 | 0.4017 | 0.1 |
| 70 | 5.74 | 14.1 | 0.114 | 0.6577 | 0.0 |
| 71 | 5.81 | 14.1 | 0.123 | 0.4284 | 0.0 |
| 72 | 5.95 | 14.1 | 0.027 | 0.6369 | 0.0 |
| 73 | 5.99 | 14.0 | 0.075 | 0.7263 | 0.0 |
| 74 | 6.18 | 14.0 | 0.336 | 0.4398 | 0.2 |
| 75 | 6.40 | 13.9 | 0.112 | 0.8823 | 0.0 |
| 76 | 6.56 | 13.8 | 0.116 | 0.6702 | 0.0 |
| 77 | 6.60 | 13.8 | 0.119 | 0.5878 | 0.0 |
| 78 | 6.66 | 13.8 | 0.166 | 0.4994 | 0.1 |
| 79 | 6.72 | 13.8 | 0.129 | 0.6039 | 0.0 |
| 80 | 7.08 | 13.6 | 0.039 | the rule fails | 0.0 |
| 81 | 7.27 | 13.6 | 0.225 | 0.7112 | 0.1 |
| 82 | 7.66 | 13.4 | 0.079 | 0.6688 | 0.0 |
| 83 | 7.73 | 13.4 | 0.187 | 0.4647 | 0.1 |
| 84 | 7.85 | 13.3 | 0.157 | 0.5441 | 0.0 |
| 85 | 8.02 | 13.2 | 0.147 | 0.5482 | 0.0 |
| 86 | 8.15 | 13.2 | 0.199 | 0.4140 | 0.1 |
| 87 | 8.27 | 13.1 | 0.132 | 0.7074 | 0.0 |
| 88 | 8.34 | 13.1 | 0.145 | 0.5249 | 0.0 |
| 89 | 9.75 | 12.4 | 0.405 | 0.4469 | 0.3 |
| 90 | 10.06 | 12.3 | 0.202 | 0.3931 | 0.1 |
| 91 | 10.31 | 12.1 | 0.336 | 0.3535 | 0.2 |
| 92 | 10.59 | 12.0 | 0.295 | 0.2776 | 0.4 |
| 93 | 10.90 | 11.8 | 0.098 | the rule fails | 0.0 |
| 94 | 11.07 | 11.7 | 0.193 | 0.3233 | 0.1 |
| 95 | 11.24 | 11.7 | 0.285 | 0.2589 | 0.3 |
| 96 | 11.39 | 11.6 | 0.307 | 0.2987 | 0.4 |
| 97 | 11.53 | 11.5 | 0.257 | 0.2507 | 0.4 |
| 98 | 11.70 | 11.4 | 0.438 | 0.1925 | 1.1 |
| 99 | 11.81 | 11.3 | 0.320 | 0.1868 | 0.4 |
| 100 | 11.93 | 11.3 | 0.220 | 0.2364 | 0.2 |
| 101 | 12.00 | 11.2 | 0.217 | 0.2238 | 0.2 |
| 102 | 12.10 | 11.2 | 0.389 | 0.1724 | 0.8 |
| 103 | 12.23 | 11.1 | 0.447 | 0.1507 | 1.0 |
| 104 | 12.43 | 11.0 | 0.372 | 0.1472 | 0.7 |
| 105 | 12.62 | 10.9 | 0.492 | 0.1383 | 2.0 |
| 106 | 12.80 | 10.8 | 0.279 | 0.2407 | 0.3 |
| 107 | 12.94 | 10.7 | 0.596 | 0.2443 | 1.4 |
| 108 | 13.15 | 10.6 | 0.748 | 0.1233 | 3.7 |

The heat capacity comes to 1.51 MJ/(m³ K), and the last column to 0.0722 W/(m K). The mean mode moves at 0.22 km/s and has a width of 0.35 THz, against a mean spacing between branches of 13.37/108 = 0.12 THz. Weighted by the particle conductivity, the median speed is 1.31 km/s, the median lifetime 1.9 ps and the median mean free path 2.4 nm.

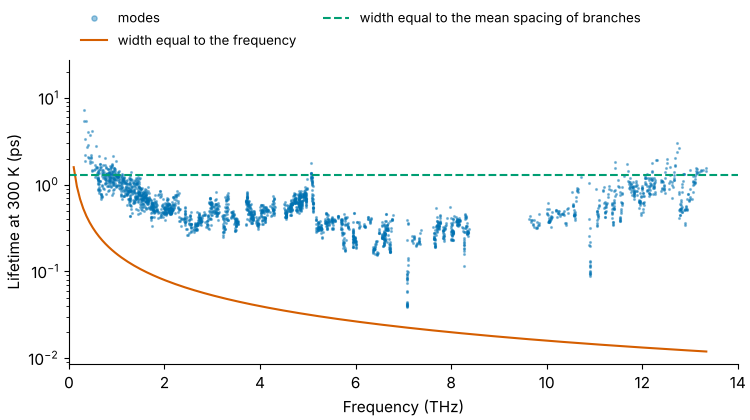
The lifetimes at 300 K of 2,500 modes of S3, picked at random from the mesh's distinct wave vectors. Modes below the dashed line overlap their neighbours, as do some above it where branches crowd. Below the solid line a mode would hardly oscillate, and none of those drawn lies there. The short lifetimes in flat branches from 7.1 THz up are probably artefacts of the rule for isotopes, which fails there.

#### The conductivity

Conductivities are in W/(m K). x, y and z are the Cartesian axes in which the conventional cell's unit vectors are a = (1.000, 0.000, 0.000), b = (0.002, 1.000, 0.000), c = (0.002, 0.106, 0.994).

| T (K) | xx | yy | zz | yz | xz | xy | Mean as particles | Mean between branches | Mean in total | Width ÷ frequency, capped at 100%, mean by heat capacity |
| --- | --- | --- | --- | --- | --- | --- | --- | --- | --- | --- |
| 50 | 0.546 | 0.416 | 0.330 | 0.090 | −0.026 | −0.049 | 0.371 | 0.060 | 0.431 | 2.1% |
| 100 | 0.345 | 0.283 | 0.242 | 0.046 | −0.009 | −0.024 | 0.180 | 0.110 | 0.290 | 3.7% |
| 150 | 0.308 | 0.265 | 0.236 | 0.035 | −0.002 | −0.015 | 0.126 | 0.144 | 0.270 | 5.2% |
| 200 | 0.299 | 0.266 | 0.242 | 0.030 | 0.001 | −0.010 | 0.100 | 0.169 | 0.269 | 6.6% |
| 300 | 0.300 | 0.274 | 0.256 | 0.025 | 0.004 | −0.005 | 0.072 | 0.204 | 0.277 | 9.5% |
| 400 | 0.306 | 0.284 | 0.269 | 0.023 | 0.006 | −0.004 | 0.057 | 0.230 | 0.287 | 12.4% |
| 500 | 0.315 | 0.294 | 0.282 | 0.022 | 0.007 | −0.003 | 0.047 | 0.250 | 0.297 | 15.3% |
| 600 | 0.324 | 0.304 | 0.294 | 0.022 | 0.008 | −0.003 | 0.040 | 0.267 | 0.307 | 18.3% |
| 750 | 0.338 | 0.318 | 0.311 | 0.021 | 0.008 | −0.004 | 0.033 | 0.290 | 0.322 | 22.8% |
| 900 | 0.352 | 0.330 | 0.326 | 0.021 | 0.008 | −0.005 | 0.028 | 0.309 | 0.336 | 27.3% |

At 300 K the principal values are 0.238, 0.291 and 0.301, and the terms between branches give 74% of the mean. From 300 to 600 K the mean goes as T to the power 0.15, where particles with a classical heat capacity would give −1. The value at 50 K hangs on few modes, and is the least sure.

With the heat capacity C, the mean conductivity gives the diffusivity κ/C, which sets how fast a change of temperature spreads, and the effusivity √(κC), which sets how much heat a surface takes up.

| T (K) | κ (W/(m K)) | C (MJ/(m³ K)) | Diffusivity (mm²/s) | Effusivity (W √s/(m² K)) |
| --- | --- | --- | --- | --- |
| 100 | 0.290 | 1.03 | 0.281 | 550 |
| 300 | 0.277 | 1.51 | 0.183 | 650 |
| 600 | 0.307 | 1.60 | 0.192 | 700 |

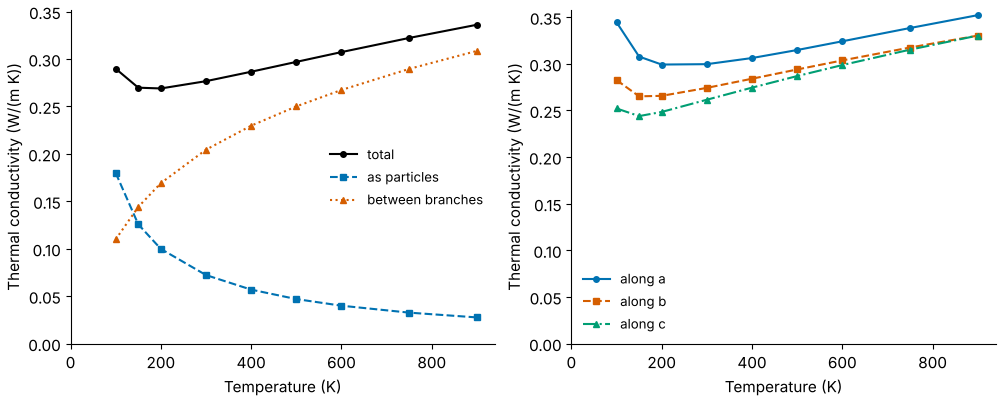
The lattice's thermal conductivity of S3, from the first run (on a mesh, with Lorentzian lines), as the mean over directions with its two parts (left), and in total along the conventional cell's axes (right).

#### Which phonons carry it

| Frequency (THz) | Particle conductivity at 300 K (mW/(m K)) |
| --- | --- |
| 0.00 to 0.67 | 40.4 |
| 0.67 to 1.34 | 12.7 |
| 1.34 to 2.01 | 2.1 |
| 2.01 to 2.68 | 0.6 |
| 2.68 to 3.34 | 0.4 |
| 3.34 to 4.01 | 0.2 |
| 4.01 to 4.68 | 0.4 |
| 4.68 to 5.35 | 0.4 |
| 5.35 to 6.02 | 0.2 |
| 6.02 to 6.69 | 0.4 |
| 6.69 to 7.36 | 0.1 |
| 7.36 to 8.03 | 0.1 |
| 8.03 to 8.69 | 0.2 |
| 8.69 to 9.36 | 0.0 |
| 9.36 to 10.03 | 0.3 |
| 10.03 to 10.70 | 0.6 |
| 10.70 to 11.37 | 0.5 |
| 11.37 to 12.04 | 2.5 |
| 12.04 to 12.71 | 4.4 |
| 12.71 to 13.38 | 5.5 |

| Mean free path up to (nm) | Share of the particle conductivity |
| --- | --- |
| 0.060 | 0.9% |
| 0.12 | 3.7% |
| 0.24 | 8.4% |
| 0.48 | 16.7% |
| 0.96 | 31.2% |
| 1.9 | 46.2% |
| 3.9 | 57.4% |
| 7.7 | 74.2% |
| 15 | 86.4% |

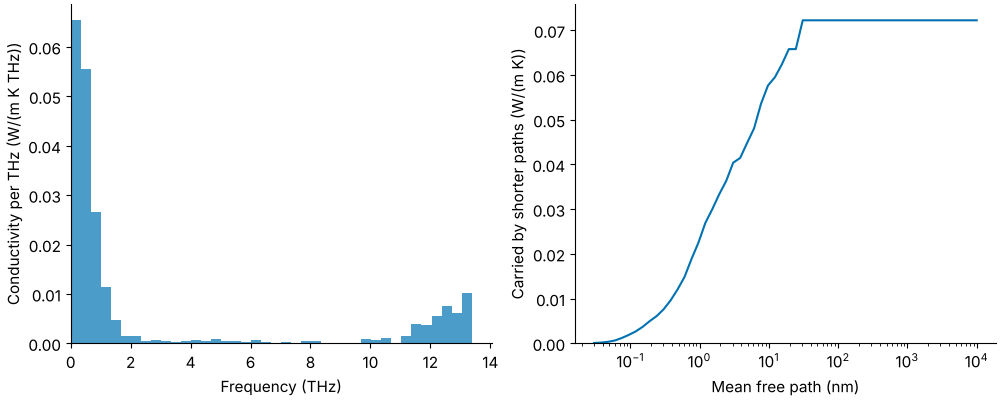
Which phonons of S3 carry the particle part of the conductivity at 300 K, by frequency (left) and accumulated over mean free path (right). Half of it comes from under 0.5 THz, and half from paths shorter than 2.4 nm.

Walls a distance L apart add a rate of about v/L to each mode. This is the mean conductivity with them, taking the terms between branches as unchanged, beside that of an isotopically pure crystal.

| T (K) | Large crystal | L = 10 nm | L = 30 nm | L = 100 nm | L = 1,000 nm | No isotopes |
| --- | --- | --- | --- | --- | --- | --- |
| 100 | 0.290 | 0.198 | 0.231 | 0.262 | 0.286 | 0.295 |
| 300 | 0.277 | 0.257 | 0.267 | 0.273 | 0.276 | 0.285 |
| 600 | 0.307 | 0.300 | 0.304 | 0.306 | 0.307 | 0.311 |

#### Convergence

At 300 K, as means over directions in W/(m K):

| Run | Wave vectors | Range of the constants (Å) | As particles | Between branches | Total |
| --- | --- | --- | --- | --- | --- |
| Main | 144 | 6.23 | 0.072 | 0.204 | 0.277 |
| Coarser mesh | 48 | 6.23 | 0.047 | 0.206 | 0.253 |
| Coarser mesh and shorter range | 48 | 5.11 | 0.050 | 0.207 | 0.258 |

The runs' differences give an error bar on the mean at 300 K. Where the finer mesh gives more, what a mesh misses is taken to go as its spacing.

| Source | Arithmetic | Change (W/(m K)) |
| --- | --- | --- |
| Mesh, carried on to an endless one | (0.277 − 0.253)/(∛(144/48) − 1) | 0.054 |
| Range of the constants | 0.258 − 0.253 | 0.005 |

The root of the sum of their squares is 0.054 W/(m K).

A finite mesh misses the longest sound waves, and relaxation times treat collisions that keep the crystal momentum as if they resisted the flow. Both tend to make the value too low, and leaving out four-phonon scattering and defects makes it too high.

### The polymorph's values

At 300 K the mean is 0.28 ± 0.05 W/(m K). That bar is the mean's alone, and covers the mesh and the range of the third-order constants, but those constants weren't tested against DFT for S3. It doesn't cover the harmonic supercell's size, four-phonon scattering, the shift of frequencies with temperature or defects, which may matter more.

At 300 K S3 conducts 0.300, 0.274 and 0.261 W/(m K) along its conventional axes a, b and c. Half of its particle part comes from mean free paths under 2.4 nm, and grains of 30 nm would bring the mean down to 0.267 W/(m K).

The formula for the coherence counts beating within one layer, chain or molecular unit as flow, even where no force joins that unit to the next. So it can overstate the conductivity across weak bonds, and with it the mean, which the bar doesn't cover. In S3 the modes' widths at 300 K average 9% of their frequencies, counting none as over 100%, and modes wider than their frequency hold 0.0% of the heat capacity. The theory takes the widths to be small, so the value is far rougher than its bar. With the force constants interpolated between the supercell's own wave vectors, S3 has imaginary modes down to 0.26i THz, which are left out of any sum that meets them. At q = (0, 1/8, −1/4) in the conventional cell's reciprocal axes, interpolation gives 0.26i THz, and a supercell that holds that wave vector gives 0.25 THz. So that mode is an artefact of the interpolation. In S3 59% of the rms force at 600 K isn't harmonic, so its values at that temperature and above are rough. For Ag in S3 44% of the rms force isn't harmonic at 100 K, so that element's motion is rough from there. No separate long-range electric term is added to the phonons, so the splitting of longitudinal from transverse optical modes is missing at Γ and rough near it. The values are for a perfect crystal, and assume that the phase survives at each temperature.

The terms between branches here have Lorentzian lines, which overstate the pairs of modes that lie far apart in frequency. A rough test took the modes as damped oscillators instead, with 16 wave vectors, a small supercell and the widths found before. At 300 K it lowers the mean conductivity of S3 by 15%, or 17% in the worst direction. So the values with Lorentzians are probably too high by about that much, which their bars don't cover.

## Powder patterns and thermal motion of polymorph S3

DFT here is VASP in r²SCAN+rVV10.

The phonons here are calculated in the learned interatomic potential that was used for the structure search.

A powder pattern is how a laboratory would recognise the phase. The lines' places follow from the cell by Bragg's law, λ = 2d sin θ, and their strengths from the structure factor F = Σ f·exp(−2π² g·U·g)·exp(2πi g·r), summed over the atoms. Here g is the reciprocal vector of length 1/d, r an atom's place, U its tensor of mean square displacements, and f its scattering strength. For X-rays f starts at the atomic number and falls with sin θ/λ, and for neutrons it's a fixed length, which doesn't grow with the atomic number. Both come from standard tables for neutral, natural atoms. The wavelength is set to λ = 1.5406 Å (copper Kα₁) throughout.

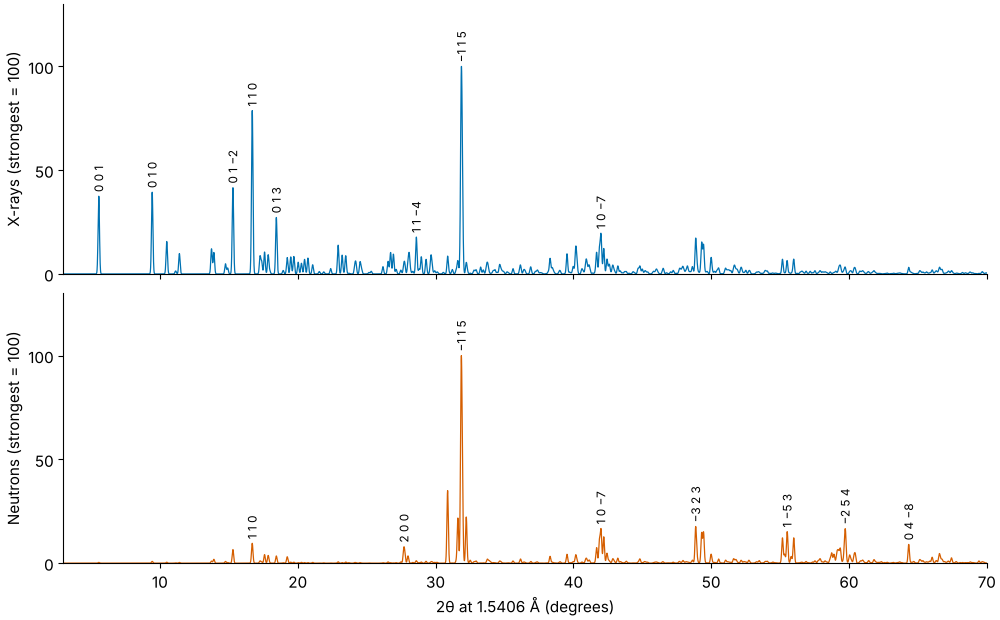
The calculated powder pattern of S3, for X-rays (top) and neutrons (bottom). Lines are given a full width of 0.12°, and some strong peaks are labelled, in the conventional cell of S3, by the reflection that adds the most at their top.

### Polymorph S3

DFT's static cell, in P1, has a = 6.308, b = 9.299 and c = 15.827 Å, with α = 84.2°, β = 89.9° and γ = 89.7°. The thermal strain comes from the learned potential's phonons in twelve strained cells. To first order it is the elastic compliance times Σ E·γ/V, where E is a mode's energy with its zero-point part, γ its Grüneisen tensor and V the volume. At 300 K that gives 2.07%, 1.12% and 0.74% along a, b and c. The cell then has a = 6.438, b = 9.403 and c = 15.945 Å, with α = 84.5°, β = 90.9° and γ = 90.0°, which is 4.0% larger in volume. The fractional coordinates are left as DFT's.

#### Thermal motion

An atom of mass m has U = Σ E·e·e*/(m·ω²), averaged over the mesh's wave vectors and summed over the branches, where E is a mode's energy with its zero-point part and e the atom's part of its eigenvector. These come from the learned potential's harmonic phonons, on a mesh of 12×8×4. A finite mesh misses a little of the longest waves' motion. At 300 K the distinct sites have the following, in Å², with B = 8π²U for the mean.

| Element and Wyckoff letter | x | y | z | Least U | Middle | Greatest | Mean U | B |
| --- | --- | --- | --- | --- | --- | --- | --- | --- |
| Cl a | 0.7343 | 0.4895 | 0.4367 | 0.0234 | 0.0374 | 0.0561 | 0.0389 | 3.07 |
| Cl a | 0.4987 | 0.2541 | 0.0794 | 0.0210 | 0.0331 | 0.0514 | 0.0352 | 2.78 |
| Cl a | 0.2447 | 0.7753 | 0.0851 | 0.0211 | 0.0398 | 0.0555 | 0.0388 | 3.06 |
| Cl a | 0.6736 | 0.9282 | 0.1614 | 0.0243 | 0.0371 | 0.0606 | 0.0407 | 3.21 |
| Cl a | 0.0783 | 0.4468 | 0.1767 | 0.0231 | 0.0255 | 0.0502 | 0.0330 | 2.60 |
| Cl a | 0.1916 | 0.0437 | 0.2092 | 0.0230 | 0.0335 | 0.0420 | 0.0328 | 2.59 |
| Cl a | 0.7380 | 0.0776 | 0.7375 | 0.0257 | 0.0429 | 0.0572 | 0.0419 | 3.31 |
| Cl a | 0.0470 | 0.5530 | 0.7415 | 0.0215 | 0.0236 | 0.0372 | 0.0274 | 2.17 |
| Cl a | 0.0551 | 0.8278 | 0.8685 | 0.0262 | 0.0400 | 0.0575 | 0.0412 | 3.25 |
| Cl a | 0.5681 | 0.8676 | 0.3906 | 0.0222 | 0.0369 | 0.0512 | 0.0368 | 2.90 |
| Cl a | 0.5190 | 0.1271 | 0.5208 | 0.0225 | 0.0365 | 0.0518 | 0.0369 | 2.92 |
| Cl a | 0.2359 | 0.9139 | 0.6509 | 0.0240 | 0.0440 | 0.0573 | 0.0418 | 3.30 |
| Cl a | 0.7255 | 0.6084 | 0.0095 | 0.0238 | 0.0471 | 0.0625 | 0.0444 | 3.51 |
| Cl a | 0.0807 | 0.3005 | 0.6039 | 0.0216 | 0.0392 | 0.0504 | 0.0371 | 2.93 |
| Cl a | 0.1981 | 0.2150 | 0.8029 | 0.0250 | 0.0371 | 0.0544 | 0.0389 | 3.07 |
| Cl a | 0.6110 | 0.4179 | 0.6638 | 0.0242 | 0.0418 | 0.0496 | 0.0385 | 3.04 |
| Cl a | 0.5938 | 0.5637 | 0.2320 | 0.0263 | 0.0438 | 0.0647 | 0.0449 | 3.55 |
| Cl a | 0.2010 | 0.3751 | 0.3803 | 0.0233 | 0.0343 | 0.0397 | 0.0324 | 2.56 |
| Cl a | 0.7694 | 0.2314 | 0.3024 | 0.0196 | 0.0352 | 0.0397 | 0.0315 | 2.49 |
| Cl a | 0.5515 | 0.9888 | 0.9488 | 0.0247 | 0.0459 | 0.0539 | 0.0415 | 3.28 |
| Cl a | 0.0730 | 0.1028 | 0.0067 | 0.0226 | 0.0329 | 0.0434 | 0.0330 | 2.60 |
| Cl a | 0.5936 | 0.6876 | 0.8068 | 0.0251 | 0.0394 | 0.0534 | 0.0393 | 3.10 |
| Cl a | 0.1825 | 0.4847 | 0.9427 | 0.0236 | 0.0382 | 0.0553 | 0.0390 | 3.08 |
| Cl a | 0.7408 | 0.3506 | 0.8690 | 0.0202 | 0.0267 | 0.0375 | 0.0282 | 2.22 |
| Cl a | 0.0474 | 0.7116 | 0.3038 | 0.0225 | 0.0419 | 0.0613 | 0.0419 | 3.31 |
| Cl a | 0.2644 | 0.6449 | 0.5243 | 0.0238 | 0.0484 | 0.0503 | 0.0408 | 3.22 |
| Cl a | 0.7206 | 0.7930 | 0.5922 | 0.0262 | 0.0405 | 0.0604 | 0.0424 | 3.35 |
| Cl a | 0.1006 | 0.9706 | 0.4434 | 0.0231 | 0.0354 | 0.0527 | 0.0370 | 2.92 |
| Nb a | 0.8959 | 0.4921 | 0.3039 | 0.0214 | 0.0247 | 0.0295 | 0.0252 | 1.99 |
| Nb a | 0.3858 | 0.0033 | 0.0764 | 0.0208 | 0.0246 | 0.0271 | 0.0242 | 1.91 |
| Nb a | 0.8944 | 0.6109 | 0.8824 | 0.0195 | 0.0233 | 0.0343 | 0.0257 | 2.03 |
| Nb a | 0.4114 | 0.8686 | 0.5275 | 0.0218 | 0.0249 | 0.0280 | 0.0249 | 1.97 |
| Nb a | 0.8950 | 0.2963 | 0.7307 | 0.0196 | 0.0238 | 0.0304 | 0.0246 | 1.94 |
| Ag a | 0.8970 | 0.1942 | 0.4765 | 0.0383 | 0.0477 | 0.0584 | 0.0482 | 3.80 |
| Ag a | 0.3839 | 0.1422 | 0.3332 | 0.0358 | 0.0410 | 0.1148 | 0.0639 | 5.04 |
| Ag a | 0.8840 | 0.2298 | 0.1255 | 0.0300 | 0.0392 | 0.1336 | 0.0676 | 5.34 |

| T (K) | Mean U of Cl | Mean U of Nb | Mean U of Ag |
| --- | --- | --- | --- |
| 0 | 0.0046 | 0.0021 | 0.0040 |
| 100 | 0.0135 | 0.0086 | 0.0203 |
| 200 | 0.0255 | 0.0167 | 0.0400 |
| 300 | 0.0377 | 0.0249 | 0.0599 |
| 400 | 0.0501 | 0.0332 | 0.0798 |
| 600 | 0.0749 | 0.0496 | 0.1196 |
| 900 | 0.1122 | 0.0744 | 0.1793 |

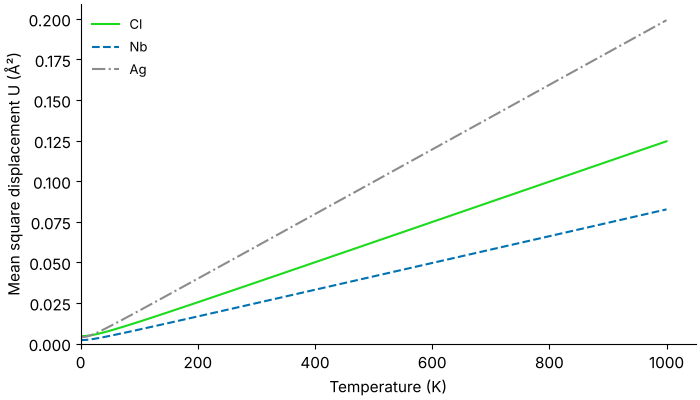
The harmonic mean square displacement along one direction in S3, averaged over directions and over each element's atoms. What remains at 0 K is zero-point motion.

#### The strongest X-ray line, worked through

For 0 1 −2, d = 5.7875 Å, so 2θ = 15.30° and sin θ/λ = 0.0864 per Å. Each element's sum is over its atoms in the calculated cell of 36, and holds their phases and thermal factors.

| Element | f (electrons) | Sum, real part | Imaginary part |
| --- | --- | --- | --- |
| Cl | 15.64 | 0.986 | −1.381 |
| Nb | 38.35 | 2.766 | −4.022 |
| Ag | 44.64 | 0.046 | 0.984 |

Adding f times each sum gives |F| = 180.7 electrons. The line's strength is |F|² times the number of equivalent reflections, 2, times the Lorentz and polarisation factor (1 + cos²2θ)/(sin²θ·cos θ) = 109.9. Neutrons have the same form without the factor 1 + cos²2θ.

#### Lines

From 2θ = 3.1° to 70°, 365 distinct reflections reach 1% of the strongest for X-rays or for neutrons. These are the 150 strongest. Reflections that overlap are listed apart.

| h k l | d (Å) | 2θ (°) | Equivalents | X-ray F (electrons) | X-ray strength (strongest = 100) | Neutron F (fm) | Neutron strength (strongest = 100) |
| --- | --- | --- | --- | --- | --- | --- | --- |
| 0 0 1 | 15.8706 | 5.56 | 2 | 61.8 | 90.0 | 4.0 | 1.0 |
| 0 1 0 | 9.3607 | 9.44 | 2 | 107.8 | 94.6 | 10.3 | 2.3 |
| 0 1 1 | 8.4209 | 10.50 | 2 | 75.6 | 37.6 | 8.4 | 1.2 |
| 0 0 2 | 7.9353 | 11.14 | 2 | 24.4 | 3.5 | 5.0 | 0.4 |
| 0 1 −1 | 7.7467 | 11.41 | 2 | 65.2 | 23.6 | 7.9 | 0.9 |
| 1 0 0 | 6.4377 | 13.74 | 2 | 87.3 | 29.0 | 16.2 | 2.7 |
| 0 1 2 | 6.3587 | 13.92 | 2 | 81.7 | 24.8 | 22.3 | 5.0 |
| 1 0 −1 | 5.9973 | 14.76 | 2 | 59.6 | 11.7 | 15.8 | 2.2 |
| 1 0 1 | 5.9344 | 14.92 | 2 | 46.0 | 6.8 | 9.6 | 0.8 |
| 0 1 −2 | 5.7875 | 15.30 | 2 | 180.7 | 100.0 | 46.2 | 17.9 |
| 1 1 0 | 5.3074 | 16.69 | 2 | 197.5 | 99.9 | 46.0 | 15.0 |
| 1 −1 0 | 5.3013 | 16.71 | 2 | 183.7 | 86.2 | 39.9 | 11.3 |
| 0 0 3 | 5.2902 | 16.75 | 2 | 60.0 | 9.1 | 8.7 | 0.5 |
| −1 1 1 | 5.1316 | 17.27 | 2 | 91.7 | 20.1 | 20.9 | 2.9 |
| 1 1 1 | 5.0974 | 17.38 | 2 | 77.4 | 14.1 | 15.2 | 1.5 |
| 1 0 −2 | 5.0368 | 17.59 | 2 | 105.0 | 25.4 | 42.0 | 11.3 |
| 1 0 2 | 4.9628 | 17.86 | 2 | 97.0 | 21.0 | 39.8 | 9.8 |
| 0 1 3 | 4.8056 | 18.45 | 2 | 177.1 | 65.4 | 40.3 | 9.5 |
| 0 2 0 | 4.6803 | 18.95 | 2 | 45.3 | 4.1 | 10.0 | 0.5 |
| 0 2 1 | 4.6098 | 19.24 | 2 | 99.6 | 19.0 | 39.6 | 8.4 |
| −1 1 2 | 4.5498 | 19.49 | 2 | 103.0 | 19.7 | 15.6 | 1.3 |
| 1 1 2 | 4.4986 | 19.72 | 2 | 105.6 | 20.3 | 15.6 | 1.2 |
| 0 1 −3 | 4.4286 | 20.03 | 2 | 88.0 | 13.6 | 11.6 | 0.7 |
| 0 2 −1 | 4.3776 | 20.27 | 2 | 84.9 | 12.4 | 14.6 | 1.0 |
| 1 1 −2 | 4.3294 | 20.50 | 2 | 100.3 | 16.9 | 12.5 | 0.7 |
| 1 −1 2 | 4.2790 | 20.74 | 2 | 105.9 | 18.4 | 13.0 | 0.8 |
| 0 2 2 | 4.2105 | 21.08 | 2 | 82.0 | 10.6 | 15.3 | 1.1 |
| 0 0 4 | 3.9676 | 22.39 | 2 | 66.8 | 6.2 | 7.3 | 0.2 |
| −1 1 3 | 3.8754 | 22.93 | 2 | 140.0 | 26.1 | 20.8 | 1.6 |
| 0 2 −2 | 3.8733 | 22.94 | 2 | 74.7 | 7.4 | 6.1 | 0.1 |
| 1 1 3 | 3.8270 | 23.22 | 2 | 129.7 | 21.8 | 14.6 | 0.8 |
| 1 2 0 | 3.7878 | 23.47 | 2 | 83.0 | 8.7 | 7.9 | 0.2 |
| 0 1 4 | 3.7847 | 23.49 | 2 | 53.3 | 3.6 | 10.4 | 0.4 |
| 1 −2 0 | 3.7834 | 23.49 | 2 | 86.6 | 9.5 | 15.5 | 0.9 |
| 0 2 3 | 3.6836 | 24.14 | 2 | 86.1 | 8.8 | 14.3 | 0.7 |
| 1 1 −3 | 3.6715 | 24.22 | 2 | 98.8 | 11.6 | 12.1 | 0.5 |
| 1 −1 3 | 3.6263 | 24.53 | 2 | 100.7 | 11.7 | 13.1 | 0.6 |
| 1 −2 1 | 3.6111 | 24.63 | 2 | 67.0 | 5.1 | 4.9 | 0.1 |
| 1 0 −4 | 3.4007 | 26.18 | 2 | 91.7 | 8.5 | 13.9 | 0.6 |
| 1 0 4 | 3.3551 | 26.55 | 2 | 103.5 | 10.5 | 22.1 | 1.4 |
| 0 2 −3 | 3.3507 | 26.58 | 2 | 70.6 | 4.9 | 10.3 | 0.3 |
| 1 2 −2 | 3.3313 | 26.74 | 2 | 160.6 | 24.8 | 14.8 | 0.6 |
| 1 −2 2 | 3.3067 | 26.94 | 2 | 155.7 | 23.0 | 10.1 | 0.3 |
| −1 1 4 | 3.2827 | 27.14 | 2 | 75.6 | 5.3 | 15.2 | 0.6 |
| 1 1 4 | 3.2430 | 27.48 | 2 | 69.7 | 4.4 | 24.4 | 1.6 |
| 2 0 0 | 3.2189 | 27.69 | 2 | 96.3 | 8.3 | 78.6 | 16.4 |
| −1 2 3 | 3.2105 | 27.77 | 2 | 109.7 | 10.7 | 65.0 | 11.1 |
| 1 2 3 | 3.1841 | 28.00 | 2 | 114.4 | 11.4 | 60.1 | 9.4 |
| 0 0 5 | 3.1741 | 28.09 | 2 | 156.7 | 21.3 | 6.5 | 0.1 |
| 0 3 0 | 3.1202 | 28.59 | 2 | 117.0 | 11.4 | 21.1 | 1.1 |
| 0 3 1 | 3.1183 | 28.60 | 2 | 127.2 | 13.5 | 22.5 | 1.3 |
| 1 1 −4 | 3.1165 | 28.62 | 2 | 153.0 | 19.5 | 19.2 | 0.9 |
| 0 1 5 | 3.0969 | 28.80 | 2 | 81.7 | 5.5 | 17.0 | 0.7 |
| 1 −1 4 | 3.0800 | 28.97 | 2 | 156.4 | 19.9 | 24.5 | 1.5 |
| 2 1 0 | 3.0451 | 29.31 | 2 | 118.1 | 11.0 | 30.1 | 2.2 |
| 2 −1 0 | 3.0428 | 29.33 | 2 | 88.8 | 6.2 | 10.6 | 0.3 |
| −2 1 1 | 3.0137 | 29.62 | 2 | 73.0 | 4.1 | 13.5 | 0.4 |
| 0 3 −1 | 3.0079 | 29.68 | 2 | 154.3 | 18.4 | 24.5 | 1.4 |
| 2 1 1 | 2.9998 | 29.76 | 2 | 80.3 | 4.9 | 22.3 | 1.2 |
| 0 2 −4 | 2.8937 | 30.88 | 2 | 169.4 | 20.3 | 210.3 | 95.5 |
| 1 2 4 | 2.8380 | 31.50 | 2 | 77.4 | 4.1 | 34.0 | 2.4 |
| 2 1 −2 | 2.8273 | 31.62 | 2 | 139.0 | 13.0 | 169.1 | 59.1 |
| 0 3 −2 | 2.8141 | 31.77 | 2 | 77.7 | 4.0 | 9.3 | 0.2 |
| 1 3 0 | 2.8092 | 31.83 | 2 | 87.4 | 5.1 | 27.2 | 1.5 |
| −1 3 1 | 2.8083 | 31.84 | 2 | 167.9 | 18.7 | 182.1 | 67.6 |
| 0 3 3 | 2.8070 | 31.86 | 2 | 119.4 | 9.4 | 15.6 | 0.5 |
| −1 1 5 | 2.8066 | 31.86 | 2 | 384.0 | 97.6 | 221.6 | 100.0 |
| 1 −3 0 | 2.8065 | 31.86 | 2 | 82.6 | 4.5 | 13.3 | 0.4 |
| 1 3 1 | 2.8045 | 31.88 | 2 | 357.9 | 84.6 | 213.6 | 92.7 |
| 2 −1 2 | 2.7991 | 31.95 | 2 | 363.7 | 87.0 | 207.8 | 87.5 |
| 1 1 5 | 2.7753 | 32.23 | 2 | 139.3 | 12.5 | 174.5 | 60.6 |
| 0 2 5 | 2.7514 | 32.52 | 2 | 38.6 | 0.9 | 44.3 | 3.9 |
| 1 3 2 | 2.7165 | 32.95 | 2 | 85.4 | 4.5 | 38.1 | 2.8 |
| −2 1 3 | 2.6907 | 33.27 | 2 | 114.8 | 7.9 | 11.1 | 0.2 |
| 1 1 −5 | 2.6757 | 33.46 | 2 | 88.2 | 4.6 | 14.4 | 0.4 |
| 2 1 3 | 2.6583 | 33.69 | 2 | 108.0 | 6.8 | 13.4 | 0.3 |
| 2 2 0 | 2.6537 | 33.75 | 2 | 96.4 | 5.4 | 44.4 | 3.6 |
| 2 −2 0 | 2.6507 | 33.79 | 2 | 87.2 | 4.4 | 29.8 | 1.6 |
| 2 1 −3 | 2.6203 | 34.19 | 2 | 81.1 | 3.7 | 20.0 | 0.7 |
| 0 1 6 | 2.6113 | 34.31 | 2 | 92.5 | 4.8 | 16.6 | 0.5 |
| 2 −1 3 | 2.5875 | 34.64 | 2 | 104.3 | 6.0 | 33.6 | 2.0 |
| −1 3 3 | 2.5796 | 34.75 | 2 | 81.0 | 3.6 | 27.8 | 1.3 |
| 2 0 4 | 2.4814 | 36.17 | 2 | 126.9 | 8.1 | 56.7 | 5.2 |
| 2 −2 2 | 2.4654 | 36.41 | 2 | 90.0 | 4.0 | 27.2 | 1.2 |
| 0 4 1 | 2.3476 | 38.31 | 2 | 200.2 | 17.7 | 78.4 | 8.9 |
| 0 3 5 | 2.3392 | 38.45 | 2 | 113.7 | 5.7 | 26.0 | 1.0 |
| 2 0 −5 | 2.2774 | 39.54 | 2 | 237.6 | 23.3 | 92.3 | 11.7 |
| 0 1 7 | 2.2531 | 39.98 | 2 | 143.8 | 8.3 | 37.1 | 1.8 |
| 2 0 5 | 2.2432 | 40.17 | 2 | 220.3 | 19.3 | 78.6 | 8.2 |
| 2 3 0 | 2.2418 | 40.19 | 2 | 113.4 | 5.1 | 33.2 | 1.5 |
| −2 3 1 | 2.2416 | 40.20 | 2 | 119.1 | 5.6 | 26.3 | 0.9 |
| 2 −3 0 | 2.2390 | 40.25 | 2 | 99.9 | 4.0 | 21.5 | 0.6 |
| 2 3 1 | 2.2377 | 40.27 | 2 | 122.1 | 5.9 | 37.2 | 1.8 |
| 0 4 3 | 2.2197 | 40.61 | 2 | 114.4 | 5.1 | 30.8 | 1.2 |
| 1 4 1 | 2.2048 | 40.90 | 2 | 122.7 | 5.8 | 48.4 | 3.0 |
| 2 3 −1 | 2.2022 | 40.95 | 2 | 158.2 | 9.5 | 45.6 | 2.7 |
| 2 −3 1 | 2.1933 | 41.12 | 2 | 151.9 | 8.7 | 39.9 | 2.0 |
| 0 4 −2 | 2.1888 | 41.21 | 2 | 102.3 | 3.9 | 20.1 | 0.5 |
| 2 2 −4 | 2.1647 | 41.69 | 2 | 254.2 | 23.7 | 125.5 | 19.6 |
| 1 4 −1 | 2.1548 | 41.89 | 2 | 270.1 | 26.5 | 150.3 | 27.9 |
| 1 −4 1 | 2.1503 | 41.98 | 2 | 211.2 | 16.1 | 105.2 | 13.6 |
| 1 0 −7 | 2.1487 | 42.02 | 2 | 284.3 | 29.1 | 158.4 | 30.9 |
| 2 −2 4 | 2.1395 | 42.21 | 2 | 286.2 | 29.2 | 168.3 | 34.5 |
| 1 0 7 | 2.1284 | 42.44 | 2 | 209.9 | 15.5 | 102.5 | 12.7 |
| 0 2 7 | 2.1211 | 42.59 | 2 | 99.6 | 3.5 | 19.1 | 0.4 |
| 0 3 6 | 2.1196 | 42.62 | 2 | 142.4 | 7.1 | 33.9 | 1.4 |
| 2 3 3 | 2.1083 | 42.86 | 2 | 163.4 | 9.2 | 65.9 | 5.2 |
| 3 −1 0 | 2.0911 | 43.23 | 2 | 156.8 | 8.3 | 63.5 | 4.7 |
| 1 3 −5 | 2.0257 | 44.70 | 2 | 110.2 | 3.8 | 22.4 | 0.6 |
| −1 3 6 | 2.0201 | 44.83 | 2 | 149.1 | 6.9 | 66.5 | 4.9 |
| 1 −3 5 | 2.0125 | 45.01 | 2 | 113.8 | 4.0 | 21.1 | 0.5 |
| 3 1 3 | 1.9499 | 46.54 | 2 | 112.2 | 3.6 | 29.2 | 0.9 |
| 2 4 1 | 1.8958 | 47.95 | 2 | 149.9 | 6.0 | 56.5 | 3.1 |
| 3 −2 2 | 1.8704 | 48.64 | 2 | 171.8 | 7.6 | 60.3 | 3.5 |
| −3 2 3 | 1.8620 | 48.87 | 2 | 388.0 | 38.5 | 221.1 | 46.3 |
| −2 1 7 | 1.8588 | 48.97 | 2 | 190.6 | 9.3 | 92.1 | 8.0 |
| 3 2 3 | 1.8465 | 49.31 | 2 | 363.8 | 33.2 | 204.2 | 38.9 |
| 0 4 6 | 1.8418 | 49.45 | 2 | 353.3 | 31.1 | 206.4 | 39.5 |
| 3 −1 4 | 1.8230 | 49.99 | 2 | 186.5 | 8.5 | 90.2 | 7.4 |
| −1 2 8 | 1.8224 | 50.01 | 2 | 174.5 | 7.4 | 61.0 | 3.4 |
| 1 2 8 | 1.8087 | 50.41 | 2 | 123.6 | 3.6 | 14.8 | 0.2 |
| 1 5 2 | 1.7877 | 51.05 | 2 | 148.0 | 5.1 | 64.8 | 3.7 |
| 0 0 9 | 1.7634 | 51.80 | 2 | 108.2 | 2.6 | 67.4 | 3.9 |
| 3 1 5 | 1.7521 | 52.16 | 2 | 127.8 | 3.6 | 55.0 | 2.6 |
| 2 3 −6 | 1.6634 | 55.17 | 2 | 295.1 | 16.9 | 206.0 | 32.9 |
| 1 5 −3 | 1.6591 | 55.33 | 2 | 45.2 | 0.4 | 118.9 | 10.9 |
| 1 −5 3 | 1.6541 | 55.51 | 2 | 277.4 | 14.7 | 205.8 | 32.6 |
| 1 1 −9 | 1.6531 | 55.55 | 2 | 27.5 | 0.1 | 116.3 | 10.4 |
| 2 −3 6 | 1.6462 | 55.80 | 2 | 23.3 | 0.1 | 105.1 | 8.4 |
| 1 −1 9 | 1.6410 | 55.99 | 2 | 293.0 | 16.1 | 207.0 | 32.5 |
| 3 3 −4 | 1.5914 | 57.90 | 2 | 115.0 | 2.3 | 76.9 | 4.3 |
| 3 3 5 | 1.5733 | 58.63 | 2 | 88.6 | 1.3 | 78.3 | 4.3 |
| 3 0 −7 | 1.5704 | 58.75 | 2 | 47.3 | 0.4 | 136.1 | 13.0 |
| 3 4 −1 | 1.5666 | 58.91 | 2 | 40.2 | 0.3 | 122.9 | 10.6 |
| 3 −4 1 | 1.5613 | 59.12 | 2 | 64.0 | 0.7 | 134.3 | 12.6 |
| 0 6 2 | 1.5591 | 59.21 | 2 | 69.9 | 0.8 | 133.5 | 12.4 |
| −1 5 6 | 1.5572 | 59.29 | 2 | 150.8 | 3.8 | 99.5 | 6.9 |
| 4 1 −2 | 1.5553 | 59.37 | 2 | 210.7 | 7.3 | 154.6 | 16.5 |
| 0 2 10 | 1.5485 | 59.66 | 2 | 60.0 | 0.6 | 130.1 | 11.6 |
| −2 5 4 | 1.5471 | 59.72 | 2 | 173.7 | 4.9 | 139.1 | 13.3 |
| 3 0 7 | 1.5469 | 59.73 | 2 | 52.7 | 0.5 | 122.3 | 10.3 |
| −2 3 8 | 1.5466 | 59.75 | 2 | 50.3 | 0.4 | 113.8 | 8.9 |
| 4 −1 2 | 1.5459 | 59.77 | 2 | 48.5 | 0.4 | 114.8 | 9.0 |
| 2 5 4 | 1.5399 | 60.03 | 2 | 67.3 | 0.7 | 103.1 | 7.2 |
| −4 1 3 | 1.5322 | 60.36 | 2 | 178.3 | 5.0 | 110.4 | 8.2 |
| 2 3 8 | 1.5302 | 60.45 | 2 | 181.2 | 5.2 | 129.0 | 11.2 |
| 0 4 −8 | 1.4469 | 64.33 | 2 | 219.9 | 6.7 | 197.8 | 24.0 |
| 4 2 −4 | 1.4136 | 66.04 | 2 | 171.9 | 3.9 | 98.8 | 5.8 |
| −2 6 2 | 1.4042 | 66.54 | 2 | 147.3 | 2.8 | 108.2 | 6.9 |
| 2 2 10 | 1.3876 | 67.44 | 2 | 145.0 | 2.6 | 103.7 | 6.2 |

### Limits

As a test, six supercells were drawn from the harmonic phonons' own distribution of displacements, with zero-point motion. This is the rms force that the harmonic constants miss in them, as a share of the whole, at the first of 100, 300 and 600 K where it passes 40%. The test's supercell is smaller than the phonons', and has harmonic constants of its own. A large share need not shift an element's mean frequency much.

| T (K) | All atoms of S3 | Cl | Nb | Ag |
| --- | --- | --- | --- | --- |
| 100 | 20% | 20% | 19% | 44% |
| 600 | 59% | 60% | 39% | 86% |

Texture, absorption, anomalous scattering and diffuse scattering are left out. With the force constants interpolated between the supercell's own wave vectors, S3 has imaginary modes down to 0.26i THz, which are left out of any sum that meets them. At q = (0, 1/8, −1/4) in the conventional cell's reciprocal axes, interpolation gives 0.26i THz, and a supercell that holds that wave vector gives 0.25 THz. So that mode is an artefact of the interpolation. In S3 59% of the rms force at 600 K isn't harmonic, so its values at that temperature and above are rough. For Ag in S3 44% of the rms force isn't harmonic at 100 K, so that element's motion is rough from there. No separate long-range electric term is added to the phonons, so the splitting of longitudinal from transverse optical modes is missing at Γ and rough near it.

## Local structure and the atoms' vibrations of polymorph S3

The phonons here are calculated in the learned interatomic potential that was used for the structure search.

Total scattering and X-ray absorption fine structure see distances between atoms, blurred by vibration. Neighbours tend to move together, so the blur is less than their separate motions would give. For two atoms joined by the unit vector d, the mean square relative displacement is σ² = d·U₁·d + d·U₂·d − 2⟨(d·u₁)(d·u₂)⟩, where U is an atom's own mean square displacement and the last term is summed over all the phonons with their phases.

### Polymorph S3

The phonons are the learned potential's, from a supercell of 1728 atoms and a mesh of 12×8×4 wave vectors. Distances are those of its static structure, with no thermal expansion.

#### Near contacts

Each row is a set of contacts that symmetry makes equal, in the first shell of its two elements. Two elements are listed if their shortest distance is within 1.25 times the larger of their nearest-neighbour distances. A shell ends at the widest gap in their distances that begins within 1.35 times the shortest. σ² is in Å². The last column is the share of the two atoms' separate motion at 300 K that their moving together removes.

| Pair | Length (Å) | In the primitive cell | σ² at 20 K | σ² at 100 K | σ² at 200 K | σ² at 300 K | σ² at 450 K | σ² at 600 K | Correlation |
| --- | --- | --- | --- | --- | --- | --- | --- | --- | --- |
| Nb–Cl | 2.242 | 1 | 0.0016 | 0.0016 | 0.0018 | 0.0021 | 0.0028 | 0.0035 | 96% |
| Nb–Cl | 2.243 | 1 | 0.0016 | 0.0016 | 0.0018 | 0.0021 | 0.0028 | 0.0035 | 96% |
| Nb–Cl | 2.247 | 1 | 0.0016 | 0.0016 | 0.0018 | 0.0021 | 0.0028 | 0.0035 | 96% |
| Nb–Cl | 2.260 | 1 | 0.0016 | 0.0017 | 0.0019 | 0.0022 | 0.0030 | 0.0038 | 96% |
| Nb–Cl | 2.265 | 1 | 0.0016 | 0.0017 | 0.0019 | 0.0023 | 0.0030 | 0.0038 | 96% |
| Nb–Cl | 2.267 | 1 | 0.0017 | 0.0017 | 0.0019 | 0.0023 | 0.0031 | 0.0039 | 96% |
| Nb–Cl | 2.271 | 1 | 0.0017 | 0.0017 | 0.0019 | 0.0023 | 0.0031 | 0.0039 | 95% |
| Nb–Cl | 2.273 | 1 | 0.0017 | 0.0017 | 0.0019 | 0.0024 | 0.0031 | 0.0040 | 96% |
| Nb–Cl | 2.278 | 1 | 0.0017 | 0.0017 | 0.0019 | 0.0024 | 0.0031 | 0.0040 | 95% |
| Nb–Cl | 2.294 | 1 | 0.0017 | 0.0017 | 0.0020 | 0.0024 | 0.0032 | 0.0041 | 95% |
| Nb–Cl | 2.295 | 1 | 0.0017 | 0.0017 | 0.0020 | 0.0024 | 0.0032 | 0.0041 | 95% |
| Nb–Cl | 2.296 | 1 | 0.0017 | 0.0018 | 0.0020 | 0.0024 | 0.0033 | 0.0042 | 95% |
| Nb–Cl | 2.298 | 1 | 0.0017 | 0.0018 | 0.0020 | 0.0025 | 0.0033 | 0.0042 | 95% |
| Nb–Cl | 2.301 | 1 | 0.0018 | 0.0019 | 0.0022 | 0.0028 | 0.0038 | 0.0048 | 94% |
| Nb–Cl | 2.302 | 1 | 0.0018 | 0.0019 | 0.0023 | 0.0029 | 0.0039 | 0.0050 | 94% |
| Nb–Cl | 2.302 | 1 | 0.0018 | 0.0019 | 0.0023 | 0.0029 | 0.0039 | 0.0050 | 94% |
| Nb–Cl | 2.309 | 1 | 0.0018 | 0.0019 | 0.0022 | 0.0027 | 0.0036 | 0.0047 | 95% |
| Nb–Cl | 2.354 | 1 | 0.0020 | 0.0023 | 0.0029 | 0.0038 | 0.0052 | 0.0068 | 92% |
| Nb–Cl | 2.384 | 1 | 0.0022 | 0.0025 | 0.0033 | 0.0043 | 0.0061 | 0.0079 | 91% |
| Nb–Cl | 2.393 | 1 | 0.0022 | 0.0025 | 0.0033 | 0.0043 | 0.0061 | 0.0079 | 92% |
| Nb–Cl | 2.436 | 1 | 0.0024 | 0.0026 | 0.0034 | 0.0045 | 0.0063 | 0.0082 | 90% |
| Nb–Cl | 2.451 | 1 | 0.0025 | 0.0030 | 0.0041 | 0.0056 | 0.0080 | 0.0105 | 89% |
| Nb–Cl | 2.482 | 1 | 0.0027 | 0.0033 | 0.0047 | 0.0065 | 0.0094 | 0.0123 | 87% |
| Nb–Cl | 2.483 | 1 | 0.0026 | 0.0030 | 0.0041 | 0.0056 | 0.0080 | 0.0105 | 88% |
| Nb–Cl | 2.485 | 1 | 0.0026 | 0.0031 | 0.0044 | 0.0060 | 0.0085 | 0.0112 | 88% |
| Nb–Cl | 2.493 | 1 | 0.0027 | 0.0033 | 0.0047 | 0.0065 | 0.0093 | 0.0122 | 85% |
| Nb–Cl | 2.531 | 1 | 0.0028 | 0.0034 | 0.0049 | 0.0068 | 0.0098 | 0.0129 | 86% |
| Nb–Cl | 2.532 | 1 | 0.0029 | 0.0038 | 0.0057 | 0.0079 | 0.0114 | 0.0150 | 83% |
| Nb–Cl | 2.581 | 1 | 0.0031 | 0.0038 | 0.0058 | 0.0080 | 0.0116 | 0.0153 | 84% |
| Nb–Cl | 2.616 | 1 | 0.0033 | 0.0043 | 0.0067 | 0.0094 | 0.0137 | 0.0180 | 83% |
| Ag–Cl | 2.517 | 1 | 0.0032 | 0.0043 | 0.0068 | 0.0096 | 0.0141 | 0.0185 | 87% |
| Ag–Cl | 2.526 | 1 | 0.0033 | 0.0044 | 0.0069 | 0.0098 | 0.0142 | 0.0188 | 87% |
| Ag–Cl | 2.549 | 1 | 0.0036 | 0.0048 | 0.0077 | 0.0109 | 0.0160 | 0.0211 | 84% |
| Ag–Cl | 2.551 | 1 | 0.0036 | 0.0053 | 0.0088 | 0.0126 | 0.0185 | 0.0244 | 83% |
| Ag–Cl | 2.564 | 1 | 0.0038 | 0.0058 | 0.0096 | 0.0138 | 0.0203 | 0.0269 | 77% |
| Ag–Cl | 2.591 | 1 | 0.0039 | 0.0060 | 0.0101 | 0.0146 | 0.0214 | 0.0284 | 78% |
| Ag–Cl | 2.620 | 1 | 0.0045 | 0.0077 | 0.0135 | 0.0196 | 0.0290 | 0.0384 | 77% |
| Ag–Cl | 2.622 | 1 | 0.0044 | 0.0076 | 0.0132 | 0.0191 | 0.0283 | 0.0375 | 78% |
| Ag–Cl | 2.647 | 1 | 0.0046 | 0.0075 | 0.0131 | 0.0190 | 0.0281 | 0.0373 | 77% |
| Ag–Cl | 2.831 | 1 | 0.0074 | 0.0181 | 0.0340 | 0.0504 | 0.0752 | 0.1001 | 56% |
| Ag–Cl | 2.884 | 1 | 0.0071 | 0.0162 | 0.0304 | 0.0449 | 0.0670 | 0.0891 | 54% |
| Ag–Cl | 2.892 | 1 | 0.0085 | 0.0216 | 0.0410 | 0.0609 | 0.0910 | 0.1211 | 56% |
| Ag–Cl | 2.911 | 1 | 0.0084 | 0.0211 | 0.0401 | 0.0596 | 0.0890 | 0.1184 | 35% |
| Ag–Cl | 2.922 | 1 | 0.0087 | 0.0240 | 0.0459 | 0.0682 | 0.1019 | 0.1356 | 49% |
| Ag–Cl | 2.952 | 1 | 0.0113 | 0.0350 | 0.0678 | 0.1011 | 0.1513 | 0.2015 | 31% |
| Ag–Cl | 3.073 | 1 | 0.0090 | 0.0235 | 0.0448 | 0.0666 | 0.0995 | 0.1325 | 26% |
| Ag–Cl | 3.148 | 1 | 0.0143 | 0.0476 | 0.0930 | 0.1389 | 0.2079 | 0.2770 | −2% |
| Ag–Cl | 3.177 | 1 | 0.0095 | 0.0261 | 0.0500 | 0.0743 | 0.1111 | 0.1479 | 37% |

Where a shell is narrow, a measurement sees its thermal σ² and the static variance of its lengths added together. By kind, and split at any gap of over 0.2 Å, these are:

| Pair | Contacts in the primitive cell | Mean length (Å) | Static variance (Å²) | Thermal σ² at 20 K (Å²) | At 300 K | Range of lengths (Å) | Range of σ² at 300 K |
| --- | --- | --- | --- | --- | --- | --- | --- |
| Nb–Cl | 30 | 2.365 | 0.0124 | 0.0021 | 0.0040 | 2.242 to 2.616 | 0.0021 to 0.0094 |
| Ag–Cl | 18 | 2.777 | 0.0479 | 0.0066 | 0.0441 | 2.517 to 3.177 | 0.0096 to 0.1389 |

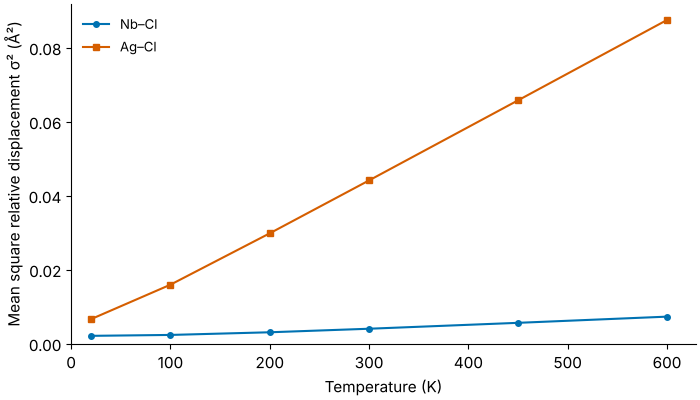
The mean σ² of each kind of near contact in S3. A stiff bond has a small value that rises slowly.

#### Pair distribution

Every pair within 13.5 Å adds a Gaussian of variance σ² at its distance. With ρᵢⱼ(r) the pairs of two elements per Å and per atom, each counted from both of its atoms, ρ the atoms per Å³ and w an element's weight, G(r) = Σ wᵢ·wⱼ·ρᵢⱼ(r)/(⟨w⟩²·r) − 4πr·ρ. Here ρ = 1/25.312. For X-rays w is taken as the atomic number, and for neutrons it is the natural element's scattering length in pymatgen's table. At 300 K, in 1/Å²:

| r (Å) | X-rays | neutrons |
| --- | --- | --- |
| 1.20 | −0.60 | −0.60 |
| 1.30 | −0.65 | −0.65 |
| 1.40 | −0.70 | −0.70 |
| 1.50 | −0.74 | −0.74 |
| 1.60 | −0.79 | −0.79 |
| 1.70 | −0.84 | −0.84 |
| 1.80 | −0.89 | −0.89 |
| 1.90 | −0.94 | −0.94 |
| 2.00 | −0.99 | −0.99 |
| 2.10 | −1.03 | −1.03 |
| 2.20 | 0.43 | −0.13 |
| 2.30 | 3.07 | 1.51 |
| 2.40 | 0.86 | 0.03 |
| 2.50 | 1.07 | 0.06 |
| 2.60 | 0.46 | −0.36 |
| 2.70 | −0.39 | −0.87 |
| 2.80 | −0.84 | −1.12 |
| 2.90 | −1.00 | −1.19 |
| 3.00 | −0.99 | −1.05 |
| 3.10 | −0.69 | −0.30 |
| 3.20 | 0.05 | 1.38 |
| 3.30 | 0.74 | 2.90 |
| 3.40 | 0.73 | 2.88 |
| 3.50 | 0.33 | 1.93 |
| 3.60 | 0.11 | 1.23 |
| 3.70 | 0.13 | 0.86 |
| 3.80 | 0.25 | 0.53 |
| 3.90 | 0.38 | 0.15 |
| 4.00 | 0.23 | −0.27 |
| 4.10 | −0.10 | −0.65 |
| 4.20 | −0.21 | −0.88 |
| 4.30 | −0.20 | −0.98 |
| 4.40 | −0.22 | −1.02 |
| 4.50 | −0.25 | −0.93 |
| 4.60 | −0.22 | −0.63 |
| 4.70 | −0.19 | −0.34 |
| 4.80 | −0.34 | −0.45 |
| 4.90 | −0.57 | −0.70 |
| 5.00 | −0.69 | −0.76 |
| 5.10 | −0.74 | −0.74 |
| 5.20 | −0.71 | −0.71 |
| 5.30 | −0.57 | −0.65 |
| 5.40 | −0.33 | −0.53 |
| 5.50 | −0.02 | −0.32 |
| 5.60 | 0.26 | −0.06 |
| 5.70 | 0.43 | 0.17 |
| 5.80 | 0.46 | 0.35 |
| 5.90 | 0.45 | 0.49 |
| 6.00 | 0.46 | 0.64 |
| 6.10 | 0.51 | 0.83 |
| 6.20 | 0.57 | 1.03 |
| 6.30 | 0.59 | 1.19 |
| 6.40 | 0.58 | 1.31 |
| 6.50 | 0.57 | 1.38 |
| 6.60 | 0.56 | 1.39 |
| 6.70 | 0.52 | 1.27 |
| 6.80 | 0.42 | 0.99 |
| 6.90 | 0.26 | 0.53 |
| 7.00 | 0.11 | 0.00 |
| 7.10 | 0.03 | −0.49 |
| 7.20 | 0.01 | −0.86 |
| 7.30 | 0.02 | −1.09 |
| 7.40 | 0.00 | −1.20 |
| 7.50 | −0.10 | −1.22 |
| 7.60 | −0.26 | −1.18 |
| 7.70 | −0.43 | −1.09 |
| 7.80 | −0.57 | −0.97 |
| 7.90 | −0.64 | −0.82 |
| 8.00 | −0.64 | −0.65 |

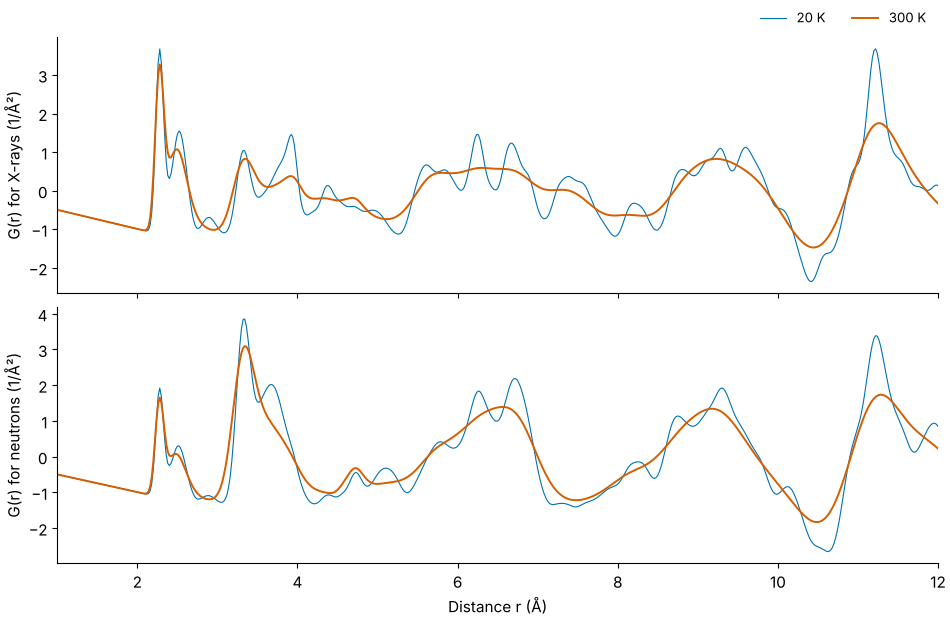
The reduced pair distribution function of S3 at 20 and 300 K, weighted for X-rays and for neutrons. The peaks' widths come from harmonic vibration alone, with no instrument's blur.

#### Kinetic energies and isotopes

An atom's kinetic energy K is half of its share of every mode's energy, and its mean force constant is its mass times its mean square angular frequency. K exceeds the classical 3kT/2 by an amount that, when hot, goes as the force constant over the mass, so among one element's sites the stiffest draws the heavy isotopes most. Modes too soft to count elsewhere are given their classical energy here. For a nominal isotope one unit heavier than the element's mean mass m, whether or not it has one, ln β = (K/kT − 3/2)/(m + 1), to first order in the mass. For the first site below at 300 K that is (42.129/25.852 − 1.5)/(35.45 + 1) = 3.56×10⁻³. Between two phases at equilibrium the difference of their 1000 ln β is the vibrational part of the fractionation, per thousand. In the heaviest elements the nucleus's size matters more.

| Element | Atoms | Nearest neighbour (Å) | K at 20 K (meV) | K at 300 K | K at 600 K | Force constant (N/m) | 1000 ln β at 300 K | At 600 K |
| --- | --- | --- | --- | --- | --- | --- | --- | --- |
| Cl | 1 | 2.302 | 16.617 | 42.129 | 79.284 | 98 | 3.56 | 0.92 |
| Cl | 1 | 2.436 | 16.713 | 41.698 | 79.043 | 84 | 3.10 | 0.79 |
| Cl | 1 | 2.278 | 16.802 | 42.324 | 79.391 | 104 | 3.76 | 0.97 |
| Cl | 1 | 2.301 | 16.542 | 42.122 | 79.281 | 98 | 3.55 | 0.92 |
| Cl | 1 | 2.393 | 17.423 | 41.969 | 79.185 | 92 | 3.39 | 0.86 |
| Cl | 1 | 2.482 | 17.175 | 41.724 | 79.054 | 85 | 3.13 | 0.80 |
| Cl | 1 | 2.247 | 16.949 | 42.532 | 79.508 | 111 | 3.98 | 1.04 |
| Cl | 1 | 2.531 | 18.618 | 42.121 | 79.257 | 96 | 3.55 | 0.90 |
| Cl | 1 | 2.243 | 17.274 | 42.624 | 79.557 | 114 | 4.08 | 1.06 |
| Cl | 1 | 2.354 | 16.336 | 41.815 | 79.113 | 88 | 3.22 | 0.83 |
| Cl | 1 | 2.483 | 16.681 | 41.643 | 79.013 | 82 | 3.04 | 0.77 |
| Cl | 1 | 2.309 | 16.219 | 42.003 | 79.218 | 94 | 3.42 | 0.88 |
| Cl | 1 | 2.260 | 16.752 | 42.424 | 79.448 | 108 | 3.87 | 1.00 |
| Cl | 1 | 2.302 | 17.675 | 42.356 | 79.399 | 105 | 3.80 | 0.98 |
| Cl | 1 | 2.294 | 16.967 | 42.263 | 79.355 | 102 | 3.70 | 0.95 |
| Cl | 1 | 2.295 | 16.760 | 42.218 | 79.332 | 101 | 3.65 | 0.94 |
| Cl | 1 | 2.267 | 16.774 | 42.382 | 79.424 | 106 | 3.82 | 0.99 |
| Cl | 1 | 2.451 | 16.756 | 41.648 | 79.017 | 83 | 3.05 | 0.78 |
| Cl | 1 | 2.532 | 16.466 | 41.437 | 78.906 | 76 | 2.82 | 0.72 |
| Cl | 1 | 2.273 | 16.558 | 42.272 | 79.365 | 103 | 3.71 | 0.96 |
| Cl | 1 | 2.384 | 17.278 | 41.935 | 79.169 | 91 | 3.35 | 0.86 |
| Cl | 1 | 2.298 | 16.789 | 42.194 | 79.319 | 100 | 3.63 | 0.94 |
| Cl | 1 | 2.296 | 16.896 | 42.244 | 79.346 | 102 | 3.68 | 0.95 |
| Cl | 1 | 2.493 | 18.465 | 42.080 | 79.236 | 95 | 3.50 | 0.89 |
| Cl | 1 | 2.242 | 17.250 | 42.677 | 79.587 | 116 | 4.14 | 1.08 |
| Cl | 1 | 2.271 | 16.741 | 42.338 | 79.400 | 105 | 3.78 | 0.98 |
| Cl | 1 | 2.265 | 16.822 | 42.402 | 79.435 | 107 | 3.85 | 1.00 |
| Cl | 1 | 2.485 | 17.248 | 41.805 | 79.097 | 87 | 3.21 | 0.82 |
| Nb | 1 | 2.242 | 18.371 | 42.958 | 79.723 | 323 | 1.72 | 0.45 |
| Nb | 1 | 2.273 | 18.156 | 42.818 | 79.646 | 312 | 1.66 | 0.43 |
| Nb | 1 | 2.243 | 18.949 | 43.310 | 79.913 | 352 | 1.87 | 0.49 |
| Nb | 1 | 2.265 | 18.344 | 42.922 | 79.702 | 320 | 1.71 | 0.44 |
| Nb | 1 | 2.247 | 18.691 | 43.138 | 79.820 | 338 | 1.80 | 0.47 |
| Ag | 1 | 2.517 | 6.668 | 39.324 | 77.832 | 47 | 0.19 | 0.05 |
| Ag | 1 | 2.551 | 6.106 | 39.221 | 77.779 | 38 | 0.16 | 0.04 |
| Ag | 1 | 2.549 | 6.530 | 39.313 | 77.826 | 46 | 0.19 | 0.05 |

### Limits

As a test, six supercells were drawn from the harmonic phonons' own distribution of displacements, with zero-point motion. This is the rms force that the harmonic constants miss in them, as a share of the whole, at the first of 100, 300 and 600 K where it passes 40%. The test's supercell is smaller than the phonons', and has harmonic constants of its own. A large share need not shift an element's mean frequency much.

| T (K) | All atoms of S3 | Cl | Nb | Ag |
| --- | --- | --- | --- | --- |
| 100 | 20% | 20% | 19% | 44% |
| 600 | 59% | 60% | 39% | 86% |

The motion is harmonic, so the peaks are symmetric. These values have no error bar of their own. With the force constants interpolated between the supercell's own wave vectors, S3 has imaginary modes down to 0.26i THz, which are left out of any sum that meets them. At q = (0, 1/8, −1/4) in the conventional cell's reciprocal axes, interpolation gives 0.26i THz, and a supercell that holds that wave vector gives 0.25 THz. So that mode is an artefact of the interpolation. In S3 59% of the rms force at 600 K isn't harmonic, so its values at that temperature and above are rough. For Ag in S3 44% of the rms force isn't harmonic at 100 K, so that element's motion is rough from there. No separate long-range electric term is added to the phonons, so the splitting of longitudinal from transverse optical modes is missing at Γ and rough near it.

## Optical properties of Nb5Ag3Cl28 in polymorph S3

It is one ordered structure, in space group P1.

#### Set-up

The cell has 36 atoms, and these vectors in Å, which fix the axes x, y and z and all fractional coordinates: a₁ = (6.3079, 0.0086, -0.0012); a₂ = (0.0330, 9.2991, -0.0216); a₃ = (0.0244, 1.6311, 15.7424). The ground state is that of r²SCAN+rVV10 in VASP, at 600 eV on a 3×2×1 mesh, with 318 valence electrons.

```
       N       E                     dE             d eps       ncg     rms          rms(c)
DAV:   1    -0.397435186936E+03   -0.39744E+03   -0.11361E+01  2088   0.189E+01    0.373E+01
DAV:   2    -0.397268222199E+03    0.16696E+00   -0.10975E+00  2336   0.732E+00    0.204E+01
DAV:   3    -0.397312350441E+03   -0.44128E-01   -0.45635E-01  2408   0.440E+00    0.800E+00
DAV:   4    -0.397220624073E+03    0.91726E-01   -0.14387E-01  2216   0.243E+00    0.346E+00
DAV:   5    -0.397223310951E+03   -0.26869E-02   -0.31489E-02  2232   0.956E-01    0.200E+00
DAV:   6    -0.397224090166E+03   -0.77922E-03   -0.60246E-03  2320   0.389E-01    0.962E-01
DAV:   7    -0.397224206586E+03   -0.11642E-03   -0.15316E-03  2168   0.246E-01    0.845E-01
DAV:   8    -0.397224012972E+03    0.19361E-03   -0.43862E-04  2160   0.883E-02    0.247E-01
DAV:   9    -0.397223983906E+03    0.29066E-04   -0.17457E-04  2040   0.450E-02    0.141E-01
DAV:  10    -0.397223968279E+03    0.15626E-04   -0.70192E-05  1912   0.310E-02    0.446E-02
DAV:  11    -0.397223967455E+03    0.82401E-06   -0.18675E-05  1000   0.311E-02
   1 F= -.39722397E+03 E0= -.39722397E+03  d E =-.428018E-28
```

Its density was then held while many empty bands were found on other meshes. ε₂ is the sum of the squared dipoles of all the vertical transitions at each energy, integrated by tetrahedra, and ε₁ follows from it by the Kramers–Kronig relation. This treats electrons and holes as independent, so it has no excitons, no local fields and no transitions that need a phonon. These are the optical run's main settings.

```
ENCUT = 600
NBANDS = 419
ISMEAR = -5
SIGMA = 0.03
METAGGA = R2SCAN
LUSE_VDW = True
BPARAM = 11.95
CPARAM = 0.0093
ICHARG = 11
LOPTICS = True
OMEGAMAX = 120
NEDOS = 12001
CSHIFT = 1e-06
```

#### Convergence

On the 3×2×2 mesh VASP's real part begins with the static tensor:

```
  frequency dependent      REAL DIELECTRIC FUNCTION (independent particle, no local field effects) density-density
     E(ev)        X           Y           Z          XY          YZ          ZX
    0.000000    5.287139    5.033125    5.280353   -0.049141   -0.048502    0.087726
```

On the 4×3×2 mesh VASP's real part begins with the static tensor:

```
  frequency dependent      REAL DIELECTRIC FUNCTION (independent particle, no local field effects) density-density
     E(ev)        X           Y           Z          XY          YZ          ZX
    0.000000    5.271912    5.027968    5.279430   -0.045237   -0.051081    0.090833
```

| Mesh | Distinct points | Bands | Complete to (eV) | Least direct gap (eV) | ε₁(0) along x | Along y | Along z | Mean |
| --- | --- | --- | --- | --- | --- | --- | --- | --- |
| 3×2×2 | 8 | 432 | 24 | 1.532 | 5.287 | 5.033 | 5.280 | 5.200 |
| 4×3×2 | 14 | 432 | 23.92 | 1.516 | 5.272 | 5.028 | 5.279 | 5.193 |

A run is complete up to its top band's lowest level, measured from the valence top. VASP rounds the number of bands up to suit its processors, so two meshes can have unlike numbers. The finer mesh is the one used from here on. As a check, the static limit was also summed directly from the dipoles at the mesh's points, as ε = 1 + (8π e²/V) Σ w r²/ΔE, where r² is the squared dipole as a mean over x, y and z, with e² = 14.400 eV Å, V = 923.63 Å³ and w each point's weight with its spins. That gives 5.178, against 5.193 from VASP. Up to 21 eV, where both runs are complete, this sum is 5.111 on the coarser mesh and 5.106 on the finer. The table shows how this sum and the oscillator strengths build up with the transitions' energy.

| Up to (eV) | ε₁(0) so far | Electrons' worth of strength |
| --- | --- | --- |
| 2 | 1.198 | 0.44 |
| 3 | 1.716 | 2.65 |
| 4 | 2.670 | 10.23 |
| 5 | 2.955 | 13.96 |
| 6 | 3.194 | 18.93 |
| 7 | 3.498 | 27.51 |
| 8 | 3.765 | 37.60 |
| 9 | 3.907 | 44.42 |
| 10 | 4.038 | 52.38 |
| 12 | 4.361 | 78.66 |
| 14 | 4.691 | 115.94 |
| 16 | 4.900 | 147.11 |
| 18 | 5.023 | 170.65 |
| 20 | 5.084 | 185.37 |
| 22 | 5.121 | 196.01 |
| 24 | 5.139 | 202.52 |
| 26 | 5.149 | 206.62 |
| 28 | 5.152 | 208.13 |
| 30 | 5.153 | 208.38 |
| all | 5.178 | 232.94 |

A complete set of bands would give about the cell's 318 electrons, so 85 are missing, all in transitions above 23.92 eV. One electron's strength at the energy ΔE adds (4π e² ħ²/mV)/ΔE² = 1.49 eV²/ΔE² to the static permittivity. So the permittivity here is too low, by at most 85 × 1.49/23.92² = 0.22, and by less as far as those transitions lie higher.

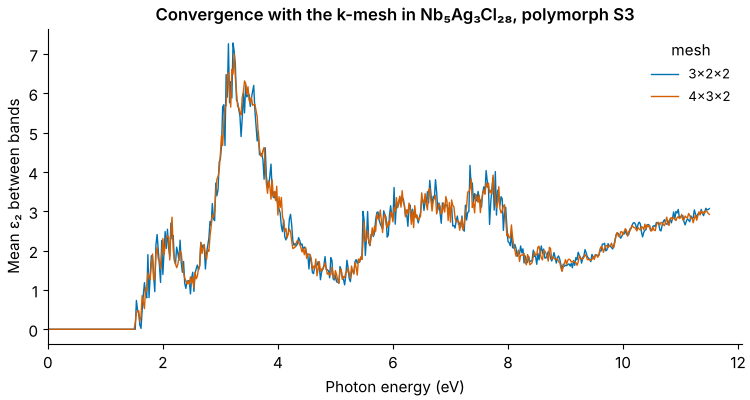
The mean ε₂ of transitions between bands on each k-mesh, as calculated, with no shift and no further smoothing.

#### The gap

The band edges were sought on the finer mesh and in a further run at the held density, at Γ and at the band edges' own points. These are VASP's levels in eV round the gap, where the edges and the least direct gap lie.

```
 k-point     2 :       0.5000    0.0000    0.0000
  band No.  band energies     occupation
    158       1.4215      2.00000
    159       1.5215      2.00000
    160       3.0482      0.00000
    161       3.1176      0.00000
 k-point     3 :       0.5000    0.3333    0.5000
  band No.  band energies     occupation
    158       1.3978      2.00000
    159       1.5046      2.00000
    160       3.0252      0.00000
    161       3.1334      0.00000
 k-point     1 :       0.5000    0.3333    0.0000
  band No.  band energies     occupation
    158       1.3986      2.00000
    159       1.5156      2.00000
    160       3.0317      0.00000
    161       3.1377      0.00000
```

So r²SCAN+rVV10 has the valence top at (0.5, 0, 0) and the conduction bottom at (0.5, 0.333, 0.5), and its gap is 3.0252 − 1.5215 = 1.504 eV. The least direct gap is 1.516 eV, at (0.5, 0.333, 0).

A semilocal functional tends to make gaps too narrow, so the levels were calculated again in the hybrid HSE06. A gap needs fewer k-points than a spectrum does. It was run at 500 eV on a 3×2×1 mesh, with the band edges' own points added at no weight where the mesh lacks them. r²SCAN was run first with the same settings and no rVV10, to give the starting orbitals and a gap to compare with.

```
 k-point     5 :       0.5000    0.0000    0.0000
  band No.  band energies     occupation
    158       1.4274      2.00000
    159       1.5272      2.00000
    160       3.0579      0.00000
    161       3.1319      0.00000
 k-point     6 :       0.5000    0.3333    0.5000
  band No.  band energies     occupation
    158       1.4039      2.00000
    159       1.5105      2.00000
    160       3.0358      0.00000
    161       3.1472      0.00000
```

Its gap is 3.0358 − 1.5272 = 1.509 eV, and its least direct gap among these few points 1.525 eV. The hybrid then took these settings and cycles.

```
ENCUT = 500
NBANDS = 184
GGA = PE
LHFCALC = True
HFSCREEN = 0.20787
PRECFOCK = Fast
```

```
       N       E                     dE             d eps       ncg     rms          rms(c)
DAV:   1    -0.178054318164E+03   -0.17805E+03   -0.68028E+00  2976   0.138E+01    0.289E+01
DAV:   2    -0.178050281943E+03    0.40362E-02   -0.73855E-01  3312   0.361E+00    0.220E+01
DAV:   3    -0.178051860839E+03   -0.15789E-02   -0.13797E-01  3720   0.171E+00    0.145E+01
DAV:   4    -0.178058685647E+03   -0.68248E-02   -0.32157E-02  3240   0.946E-01    0.943E+00
DAV:   5    -0.178057135212E+03    0.15504E-02   -0.69176E-03  2664   0.431E-01    0.658E+00
DAV:   6    -0.178058280970E+03   -0.11458E-02   -0.40701E-03  2128   0.230E-01    0.468E+00
DAV:   7    -0.178059229966E+03   -0.94900E-03   -0.20702E-03  1648   0.190E-01    0.334E+00
DAV:   8    -0.178059725240E+03   -0.49527E-03   -0.56818E-04  1240   0.153E-01    0.244E+00
DAV:   9    -0.178060042660E+03   -0.31742E-03   -0.48455E-04  1224   0.138E-01
   1 F= -.17806004E+03 E0= -.17806004E+03  d E =-.111556E-63
```

These are its levels at every point that was run.

```
 k-point     1 :       0.0000    0.0000    0.0000
  band No.  band energies     occupation
    158       0.7725      2.00000
    159       0.8029      2.00000
    160       3.3221      0.00000
    161       3.4541      0.00000
 k-point     2 :       0.3333    0.0000    0.0000
  band No.  band energies     occupation
    158       0.7532      2.00000
    159       0.8608      2.00000
    160       3.3253      0.00000
    161       3.4545      0.00000
 k-point     3 :       0.0000    0.5000    0.0000
  band No.  band energies     occupation
    158       0.7835      2.00000
    159       0.8385      2.00000
    160       3.3252      0.00000
    161       3.4209      0.00000
 k-point     4 :       0.3333    0.5000    0.0000
  band No.  band energies     occupation
    158       0.7294      2.00000
    159       0.8558      2.00000
    160       3.3120      0.00000
    161       3.4505      0.00000
 k-point     5 :       0.5000    0.0000    0.0000
  band No.  band energies     occupation
    158       0.7783      2.00000
    159       0.8734      2.00000
    160       3.3260      0.00000
    161       3.4013      0.00000
 k-point     6 :       0.5000    0.3333    0.5000
  band No.  band energies     occupation
    158       0.7445      2.00000
    159       0.8525      2.00000
    160       3.3024      0.00000
    161       3.4083      0.00000
```

The valence top lies at (0.5, 0, 0) and the conduction bottom at (0.5, 0.333, 0.5), so the gap is 3.3024 − 0.8734 = 2.429 eV. Among these points the least direct gap is 2.450 eV, at (0.5, 0.333, 0.5). At the same settings the hybrid thus changes the gap by +0.920 eV. Those settings, with no rVV10, a lower cutoff and fewer points, take the gap from r²SCAN+rVV10's 1.504 to 1.509 eV, which no error bar here covers. Against the gap of the spectrum's own bands, HSE06's lies 2.4290 − 1.5037 = 0.9253 eV higher. Moving all their empty levels up by that puts their least direct gap at 1.516 + 0.925 = 2.44 eV.

For an error bar both were run again on a 2×2×1 mesh. First r²SCAN, then HSE06:

```
 k-point     2 :       0.5000    0.0000    0.0000
  band No.  band energies     occupation
    158       1.4346      2.00000
    159       1.5325      2.00000
    160       3.0560      0.00000
    161       3.1280      0.00000
 k-point     5 :       0.5000    0.3333    0.5000
  band No.  band energies     occupation
    158       1.4113      2.00000
    159       1.5158      2.00000
    160       3.0338      0.00000
    161       3.1439      0.00000
```

```
 k-point     2 :       0.5000    0.0000    0.0000
  band No.  band energies     occupation
    158       0.7809      2.00000
    159       0.8750      2.00000
    160       3.3252      0.00000
    161       3.4005      0.00000
 k-point     5 :       0.5000    0.3333    0.5000
  band No.  band energies     occupation
    158       0.7469      2.00000
    159       0.8540      2.00000
    160       3.3016      0.00000
    161       3.4077      0.00000
```

Here the gaps are 3.0338 − 1.5325 = 1.501 eV and 3.3016 − 0.8750 = 2.427 eV, so the hybrid's change is +0.925 eV. HSE06's gaps on the two meshes differ by |2.4290 − 2.4266| = 0.0024 eV.

Heavy atoms' orbitals make up part of the band edges, so r²SCAN was also run with spinors and spin–orbit coupling, self-consistently on a 2×2×1 mesh with the band edges' own points added. Without the coupling it gave edges that are already printed above. These are the edges with it, where each level holds one electron.

```
 k-point     2 :       0.5000    0.0000    0.0000
  band No.  band energies     occupation
    315       1.4518      1.00000
    316       1.4518      1.00000
    317       1.5557      1.00000
    318       1.5557      1.00000
    319       3.0482      0.00000
    320       3.0482      0.00000
    321       3.1204      0.00000
    322       3.1204      0.00000
 k-point     5 :       0.5000    0.3333    0.5000
  band No.  band energies     occupation
    315       1.4270      1.00000
    316       1.4319      1.00000
    317       1.5383      1.00000
    318       1.5422      1.00000
    319       3.0245      0.00000
    320       3.0268      0.00000
    321       3.1326      0.00000
    322       3.1386      0.00000
```

The gap goes from 3.0338 − 1.5325 = 1.501 eV to 3.0245 − 1.5557 = 1.469 eV, a change of -0.032 eV. Added to HSE06's gap, that gives 2.40 eV. The spectrum below leaves the coupling out.

#### Which transitions are allowed

A transition's oscillator strength along an axis is f = ΔE |r|² / (ħ²/2m), with r the dipole between its two states, read from VASP's file WAVEDER. It is added up over degenerate levels, for one spin. ħ²/2m is 3.810 eV Å². Here and below, physical constants are CODATA's. V1 is the highest filled band and C1 the lowest empty one. Here a transition counts as allowed if f reaches 0.05 along some axis, as forbidden if it stays under 0.001, and as weak in between. These are the lowest at the points of the further run, among those from at most the 11 highest filled bands to at most the 7 lowest empty ones, with r²SCAN+rVV10's own energies.

At (0.5, 0.333, 0):

| ΔE (eV) | From | To | r² along x, y, z (Å²) | f along x | f along y | f along z | Kind |
| --- | --- | --- | --- | --- | --- | --- | --- |
| 1.516 | V1 (Ag d 64% and Cl p 34%) | C1 (Nb d 85% and Cl p 13%) | 0.0049, 0.0177, 0.0709 | 0.0019 | 0.0070 | 0.0282 | weak |
| 1.622 | V1 (Ag d 64% and Cl p 34%) | C2 (Nb d 85% and Cl p 13%) | 0.1917, 0.0322, 0.0245 | 0.0816 | 0.0137 | 0.0104 | allowed |
| 1.633 | V2 (Ag d 64% and Cl p 35%) | C1 (Nb d 85% and Cl p 13%) | 0.0050, 0.0001, 0.0079 | 0.0021 | 0.0001 | 0.0034 | weak |
| 1.674 | V1 (Ag d 64% and Cl p 34%) | C3 (Nb d 84% and Cl p 14%) | 0.0127, 0.0018, 0.0036 | 0.0056 | 0.0008 | 0.0016 | weak |
| 1.697 | V3 (Ag d 62% and Cl p 36%) | C1 (Nb d 85% and Cl p 13%) | 0.0160, 0.0043, 0.0019 | 0.0071 | 0.0019 | 0.0008 | weak |
| 1.699 | V1 (Ag d 64% and Cl p 34%) | C4 (Nb d 83% and Cl p 16%) | 0.0193, 0.0004, 0.0178 | 0.0086 | 0.0002 | 0.0080 | weak |
| 1.715 | V1 (Ag d 64% and Cl p 34%) | C5 (Nb d 83% and Cl p 16%) | 0.0025, 0.0076, 0.0079 | 0.0011 | 0.0034 | 0.0036 | weak |
| 1.739 | V2 (Ag d 64% and Cl p 35%) | C2 (Nb d 85% and Cl p 13%) | 0.0211, 0.0003, 0.0067 | 0.0096 | 0.0001 | 0.0031 | weak |
| 1.771 | V1 (Ag d 64% and Cl p 34%) | C6 (Nb d 81% and Cl p 18%) | 0.0123, 0.0225, 0.0249 | 0.0057 | 0.0104 | 0.0116 | weak |
| 1.785 | V1 (Ag d 64% and Cl p 34%) | C7 (Nb d 81% and Cl p 18%) | 0.0158, 0.0156, 0.0138 | 0.0074 | 0.0073 | 0.0065 | weak |
| 1.791 | V2 (Ag d 64% and Cl p 35%) | C3 (Nb d 84% and Cl p 14%) | 0.1176, 0.0090, 0.0109 | 0.0553 | 0.0042 | 0.0051 | allowed |
| 1.803 | V3 (Ag d 62% and Cl p 36%) | C2 (Nb d 85% and Cl p 13%) | 0.0057, 0.0254, 0.0126 | 0.0027 | 0.0120 | 0.0060 | weak |

At (0.5, 0, 0):

| ΔE (eV) | From | To | r² along x, y, z (Å²) | f along x | f along y | f along z | Kind |
| --- | --- | --- | --- | --- | --- | --- | --- |
| 1.527 | V1 (Ag d 64% and Cl p 34%) | C1 (Nb d 84% and Cl p 14%) | 0.0141, 0.0000, 0.0400 | 0.0057 | 0.0000 | 0.0160 | weak |
| 1.596 | V1 (Ag d 64% and Cl p 34%) | C2 (Nb d 86% and Cl p 12%) | 0.2084, 0.1121, 0.0304 | 0.0873 | 0.0470 | 0.0127 | allowed |
| 1.627 | V2 (Ag d 62% and Cl p 36%) | C1 (Nb d 84% and Cl p 14%) | 0.0295, 0.0016, 0.0248 | 0.0126 | 0.0007 | 0.0106 | weak |
| 1.657 | V1 (Ag d 64% and Cl p 34%) | C3 (Nb d 83% and Cl p 14%) | 0.0053, 0.0021, 0.0044 | 0.0023 | 0.0009 | 0.0019 | weak |
| 1.696 | V2 (Ag d 62% and Cl p 36%) | C2 (Nb d 86% and Cl p 12%) | 0.0008, 0.0005, 0.0174 | 0.0003 | 0.0002 | 0.0077 | weak |
| 1.698 | V3 (Ag d 62% and Cl p 37%) | C1 (Nb d 84% and Cl p 14%) | 0.0096, 0.0011, 0.0011 | 0.0043 | 0.0005 | 0.0005 | weak |
| 1.701 | V1 (Ag d 64% and Cl p 34%) | C4 (Nb d 83% and Cl p 17%) | 0.0006, 0.0012, 0.0292 | 0.0003 | 0.0005 | 0.0130 | weak |
| 1.754 | V1 (Ag d 64% and Cl p 34%) | C5 (Nb d 83% and Cl p 16%) | 0.0566, 0.0254, 0.0525 | 0.0261 | 0.0117 | 0.0242 | weak |
| 1.757 | V2 (Ag d 62% and Cl p 36%) | C3 (Nb d 83% and Cl p 14%) | 0.2336, 0.0250, 0.0354 | 0.1077 | 0.0115 | 0.0163 | allowed |
| 1.766 | V1 (Ag d 64% and Cl p 34%) | C6 (Nb d 83% and Cl p 16%) | 0.0227, 0.0174, 0.0485 | 0.0105 | 0.0081 | 0.0225 | weak |
| 1.767 | V3 (Ag d 62% and Cl p 37%) | C2 (Nb d 86% and Cl p 12%) | 0.0263, 0.0008, 0.0015 | 0.0122 | 0.0004 | 0.0007 | weak |
| 1.785 | V1 (Ag d 64% and Cl p 34%) | C7 (Nb d 80% and Cl p 19%) | 0.0030, 0.0135, 0.0004 | 0.0014 | 0.0063 | 0.0002 | weak |

At (0.5, 0.333, 0.5):

| ΔE (eV) | From | To | r² along x, y, z (Å²) | f along x | f along y | f along z | Kind |
| --- | --- | --- | --- | --- | --- | --- | --- |
| 1.521 | V1 (Ag d 65% and Cl p 33%) | C1 (Nb d 85% and Cl p 13%) | 0.0352, 0.0037, 0.0080 | 0.0141 | 0.0015 | 0.0032 | weak |
| 1.627 | V2 (Ag d 64% and Cl p 34%) | C1 (Nb d 85% and Cl p 13%) | 0.0009, 0.0002, 0.0068 | 0.0004 | 0.0001 | 0.0029 | weak |
| 1.629 | V1 (Ag d 65% and Cl p 33%) | C2 (Nb d 85% and Cl p 13%) | 0.1013, 0.0255, 0.0560 | 0.0433 | 0.0109 | 0.0239 | weak |
| 1.667 | V1 (Ag d 65% and Cl p 33%) | C3 (Nb d 85% and Cl p 14%) | 0.0512, 0.0016, 0.0230 | 0.0224 | 0.0007 | 0.0101 | weak |
| 1.691 | V3 (Ag d 62% and Cl p 36%) | C1 (Nb d 85% and Cl p 13%) | 0.0234, 0.0017, 0.0089 | 0.0104 | 0.0007 | 0.0040 | weak |
| 1.712 | V1 (Ag d 65% and Cl p 33%) | C4 (Nb d 82% and Cl p 16%) | 0.0054, 0.0002, 0.0256 | 0.0024 | 0.0001 | 0.0115 | weak |
| 1.729 | V1 (Ag d 65% and Cl p 33%) | C5 (Nb d 83% and Cl p 16%) | 0.0028, 0.0136, 0.0096 | 0.0013 | 0.0062 | 0.0043 | weak |
| 1.736 | V2 (Ag d 64% and Cl p 34%) | C2 (Nb d 85% and Cl p 13%) | 0.0641, 0.0001, 0.0033 | 0.0292 | 0.0000 | 0.0015 | weak |
| 1.774 | V2 (Ag d 64% and Cl p 34%) | C3 (Nb d 85% and Cl p 14%) | 0.0501, 0.0071, 0.0134 | 0.0233 | 0.0033 | 0.0063 | weak |
| 1.776 | V1 (Ag d 65% and Cl p 33%) | C6 (Nb d 82% and Cl p 17%) | 0.0106, 0.0057, 0.0042 | 0.0049 | 0.0027 | 0.0020 | weak |
| 1.799 | V3 (Ag d 62% and Cl p 36%) | C2 (Nb d 85% and Cl p 13%) | 0.0054, 0.0200, 0.0031 | 0.0026 | 0.0095 | 0.0015 | weak |
| 1.818 | V4 (Ag d 64% and Cl p 34%) | C1 (Nb d 85% and Cl p 13%) | 0.0293, 0.0017, 0.0938 | 0.0140 | 0.0008 | 0.0447 | weak |

At Γ:

| ΔE (eV) | From | To | r² along x, y, z (Å²) | f along x | f along y | f along z | Kind |
| --- | --- | --- | --- | --- | --- | --- | --- |
| 1.599 | V1 (Ag d 63% and Cl p 34%) | C1 (Nb d 83% and Cl p 14%) | 0.0047, 0.0000, 0.1383 | 0.0020 | 0.0000 | 0.0580 | allowed |
| 1.649 | V2 (Ag d 59% and Cl p 40%) | C1 (Nb d 83% and Cl p 14%) | 0.0549, 0.0000, 0.0022 | 0.0238 | 0.0000 | 0.0010 | weak |
| 1.723 | V1 (Ag d 63% and Cl p 34%) | C2 (Nb d 85% and Cl p 14%) | 0.0319, 0.0000, 0.0065 | 0.0144 | 0.0000 | 0.0029 | weak |
| 1.735 | V1 (Ag d 63% and Cl p 34%) | C3 (Nb d 86% and Cl p 13%) | 0.0159, 0.0192, 0.0324 | 0.0072 | 0.0088 | 0.0147 | weak |
| 1.735 | V3 (Ag d 63% and Cl p 35%) | C1 (Nb d 83% and Cl p 14%) | 0.0004, 0.0071, 0.0724 | 0.0002 | 0.0032 | 0.0330 | weak |
| 1.773 | V2 (Ag d 59% and Cl p 40%) | C2 (Nb d 85% and Cl p 14%) | 0.1170, 0.0062, 0.0098 | 0.0544 | 0.0029 | 0.0046 | allowed |
| 1.779 | V4 (Ag d 64% and Cl p 35%) | C1 (Nb d 83% and Cl p 14%) | 0.0039, 0.0022, 0.0321 | 0.0018 | 0.0010 | 0.0150 | weak |
| 1.785 | V1 (Ag d 63% and Cl p 34%) | C4 (Nb d 84% and Cl p 16%) | 0.0062, 0.0027, 0.0224 | 0.0029 | 0.0013 | 0.0105 | weak |
| 1.785 | V2 (Ag d 59% and Cl p 40%) | C3 (Nb d 86% and Cl p 13%) | 0.0313, 0.0029, 0.0024 | 0.0147 | 0.0014 | 0.0011 | weak |
| 1.836 | V2 (Ag d 59% and Cl p 40%) | C4 (Nb d 84% and Cl p 16%) | 0.0123, 0.0007, 0.0016 | 0.0059 | 0.0003 | 0.0008 | weak |
| 1.837 | V1 (Ag d 63% and Cl p 34%) | C5 (Nb d 80% and Cl p 19%) | 0.0074, 0.0175, 0.0269 | 0.0036 | 0.0084 | 0.0129 | weak |
| 1.858 | V1 (Ag d 63% and Cl p 34%) | C6 (Nb d 85% and Cl p 14%) | 0.0088, 0.0144, 0.0152 | 0.0043 | 0.0070 | 0.0074 | weak |

The lowest transition, at (0.5, 0.333, 0), goes from Ag d 64% and Cl p 34% to Nb d 85% and Cl p 13%. It is weak, with f = 0.028 along z. The lowest allowed one at the points listed lies 0.080 eV higher, at (0.5, 0, 0).

#### The spectrum

These are rows of VASP's imaginary part, every 0.1 eV and then every 0.5, on the 4×3×2 mesh, from just under the gap, before any shift.

```
  frequency dependent IMAGINARY DIELECTRIC FUNCTION (independent particle, no local field effects) density-density
     E(ev)      X         Y         Z        XY        YZ        ZX
    1.300000    0.000000    0.000000    0.000000    0.000000    0.000000    0.000000
    1.400000    0.000000    0.000000    0.000000    0.000000    0.000000    0.000000
    1.500000    0.000000    0.000000    0.000000    0.000000    0.000000    0.000000
    1.600000    0.077335    0.040650    0.222686   -0.009705    0.060010   -0.035774
    1.700000    1.810156    0.815594    1.322617    0.625158    0.445044    0.804486
    1.800000    2.168200    1.018686    1.796464    0.022582   -0.034426    0.015477
    1.900000    1.971290    1.472494    2.906990   -0.286318    0.082570   -0.357082
    2.000000    2.223026    2.408454    2.509552   -0.222441    0.117486   -0.539791
    2.100000    1.728417    2.891557    3.200893    0.122808   -0.400787   -0.445505
    2.200000    1.415141    1.524252    2.323205    0.146023    0.292894   -0.248262
    2.300000    1.845872    2.490105    1.745640   -0.971620    0.217125   -0.232704
    2.400000    0.607920    1.549384    1.419234   -0.158993    0.015449    0.111284
    2.500000    0.715765    1.372026    1.052017   -0.307641   -0.201943    0.122343
    2.600000    1.486168    1.409097    1.320925    0.032062   -0.110098    0.129776
    2.700000    2.643183    2.104568    1.957245   -0.302741    0.005508   -0.049004
    2.800000    2.405810    1.400351    1.783379   -0.312091   -0.012124   -0.231595
    2.900000    2.994664    2.637777    2.911421   -0.229521   -0.385545   -0.103472
    3.000000    4.352181    2.689767    5.763033   -0.413075   -0.384823    0.644593
    3.100000    6.054022    4.671447    5.340571   -1.542794   -0.939078    1.648203
    3.200000    8.344169    5.774970    7.634385   -1.078846   -1.896116    2.285677
    3.300000    6.240602    4.792287    5.453307   -0.514294   -0.623192    0.877382
    3.400000    7.190622    4.500381    6.195455    0.123116   -0.718000    1.125548
    3.500000    6.698666    5.010955    5.738133    1.031601   -0.341439   -0.013226
    3.600000    6.530149    5.532515    5.118812    1.024751   -0.710855   -0.484038
    3.700000    5.410758    3.933196    4.164216    0.691016    0.149741   -0.299108
    3.800000    4.030771    2.844559    3.758740    0.245343   -0.222645   -0.068536
    3.900000    5.117949    3.931405    3.285359    0.056938   -0.570567   -0.028342
    4.000000    2.982311    2.697654    2.344014    0.200270    0.227345   -0.014809
    4.100000    3.096029    2.535946    2.711201    0.318945    0.302868   -0.170123
    4.200000    2.350996    3.258686    2.200126    0.050178    0.564699   -0.138698
    4.300000    2.146207    2.343113    1.497324    0.151746    0.238495   -0.085305
    4.400000    1.995086    2.641574    1.604374    0.243429    0.129245    0.106678
    4.500000    1.712601    2.009314    1.661609   -0.393830    0.207143   -0.077240
    4.600000    1.444627    1.586064    1.430068   -0.030457    0.169634    0.014673
    4.700000    1.253916    1.794806    1.475878    0.067513    0.401360   -0.050109
    4.800000    1.492391    1.992639    1.444654   -0.252469    0.276692    0.196536
    4.900000    1.212446    1.422715    1.341482   -0.015986   -0.003603    0.114143
    5.000000    1.351420    1.548021    1.615299   -0.061865   -0.043761    0.246989
    5.100000    1.527829    1.545537    1.555493    0.034683    0.019985    0.087352
    5.200000    0.942865    1.519879    1.676276    0.259888   -0.024301   -0.147490
    5.300000    1.127846    2.170017    1.144462    0.534788    0.246413   -0.063307
    5.400000    1.239505    1.631590    2.484227    0.118736   -0.032808   -0.350129
    5.500000    2.077432    3.396935    3.814392    0.112055    0.694244   -0.248228
    5.600000    1.786940    2.499962    1.812500    0.275256    0.132606    0.116960
    5.700000    2.083720    2.747219    2.254422   -0.197464    0.281058    0.163820
    5.800000    2.096925    2.920780    2.694095   -0.163763    0.485085   -0.242616
    5.900000    2.148623    3.040190    2.310561   -0.213206    0.370917    0.030150
    6.000000    2.940694    2.842421    2.231579   -0.562910   -0.161706    0.117672
    6.100000    3.452617    3.263122    3.239648   -0.221384   -0.840071    0.232020
    6.200000    3.144808    2.840424    3.384624   -0.156105    0.321768   -0.143691
    6.300000    2.979395    3.401782    3.097019   -0.416956   -0.258946    0.073584
    6.400000    2.412431    2.674839    3.138995   -0.086490    0.107197    0.042932
    6.500000    3.622771    3.384680    3.879078   -0.181524    0.188674    0.135299
    6.600000    2.458096    3.213257    3.063537    0.050700    0.110967   -0.102818
    6.700000    3.184910    2.957545    3.371144    0.020614   -0.055341   -0.009360
    6.800000    3.310744    3.021745    3.375842    0.224676   -0.349560   -0.319547
    6.900000    2.743333    2.627077    3.827092   -0.261945    0.184570   -0.629121
    7.000000    2.505188    1.828463    2.981065    0.007844   -0.132824   -0.531076
    7.100000    2.911990    2.373450    3.138891   -0.134476   -0.312383   -0.133793
    7.200000    3.195123    2.776838    2.959645   -0.418962   -0.263167    0.519527
    7.300000    3.952163    3.752457    3.100290   -0.341821   -0.316335    0.842571
    7.400000    4.484894    2.754146    2.934748   -0.313381    0.166689    1.140046
    7.500000    3.896741    3.572263    4.037612   -0.386749    0.327560    0.733972
    7.600000    2.998092    3.253062    3.189857   -0.011035    0.572086    0.270462
    7.700000    3.863432    3.530521    3.542174    0.647396    0.100742   -0.219621
    7.800000    3.706872    2.889932    2.761176    0.381302   -0.224555   -0.132141
    7.900000    3.643955    2.545472    2.645606    0.199995   -0.090501    0.008114
    8.000000    2.536600    2.223808    2.525427   -0.190283    0.028530    0.392953
    8.100000    2.464596    1.783882    2.196647    0.055964    0.216532    0.263446
    8.200000    1.744305    1.648000    1.569449    0.239985    0.055221   -0.112219
    8.300000    1.769157    1.824084    1.469691    0.215981   -0.051923    0.061984
    8.400000    1.759545    1.842627    1.487729    0.226931   -0.009233   -0.131963
    8.500000    1.828083    2.137526    1.775314    0.119458    0.093200   -0.130848
    8.600000    1.596504    1.868697    1.610137    0.175673    0.039049   -0.107067
    8.700000    1.589735    1.860339    1.577389    0.058367   -0.063066   -0.087421
    8.800000    1.659108    1.890454    1.813927    0.045140    0.064824   -0.126103
    8.900000    1.577583    1.793930    1.749552    0.059625   -0.079050   -0.177727
    9.000000    1.555770    1.835087    2.063083    0.111675   -0.198632   -0.132828
    9.100000    1.539360    1.899030    1.695194    0.114788   -0.275135   -0.053972
    9.200000    1.593459    1.442366    1.797799   -0.001221   -0.214431   -0.047342
    9.300000    1.757786    1.873098    1.712952    0.140462   -0.147636    0.020118
    9.400000    1.720807    1.784576    1.777678   -0.049359   -0.217486    0.009158
    9.500000    1.701535    1.721043    1.683689    0.015741   -0.048852    0.063127
    9.600000    2.157952    1.995865    2.054650    0.011988   -0.114112    0.072059
    9.700000    2.075814    2.138317    2.141553   -0.017605   -0.049694   -0.149342
    9.800000    2.134527    2.332790    2.118158    0.033627    0.005986   -0.147625
    9.900000    2.333706    2.628701    2.428070    0.042123   -0.136709   -0.173345
   10.000000    2.239566    2.543593    2.295106    0.026426   -0.076012   -0.086694
   10.100000    2.402118    2.605523    2.524767   -0.146804    0.002710   -0.115571
   10.200000    2.672184    2.685226    2.414043   -0.042607    0.129355   -0.071022
   10.300000    2.411391    2.589193    2.631577    0.022264   -0.004869   -0.087053
   10.400000    2.431672    2.628775    2.506533    0.091573    0.003410   -0.141458
   10.500000    2.592872    2.488884    2.420953    0.072298    0.120262   -0.113326
   10.600000    2.745301    2.772695    2.601412    0.067178    0.158367    0.046218
   10.700000    2.794434    2.684132    2.662784    0.047067   -0.066206    0.117326
   10.800000    2.629213    2.635591    2.657065    0.189798    0.034976   -0.025880
   10.900000    2.727965    2.781887    2.909540   -0.116297    0.136827   -0.006425
   11.000000    2.910361    2.841042    2.713004   -0.157231    0.122074   -0.035225
   11.100000    3.025748    2.797211    2.684700   -0.139229    0.018554    0.114677
   11.200000    2.963795    2.896881    2.724921    0.048697    0.096805    0.067913
   11.300000    2.972631    2.860167    2.869765   -0.137838    0.034411   -0.057599
   11.400000    3.165253    2.775181    3.000092   -0.079558    0.081230   -0.036835
   11.500000    3.080873    2.945412    2.909781   -0.081088   -0.036712   -0.038745
   12.000000    3.196773    3.104397    2.932044   -0.025191    0.045839    0.017794
   12.500000    3.569182    3.481398    3.310892    0.046119    0.044974    0.008177
   13.000000    3.442661    3.352257    3.729694    0.081384    0.205681    0.027465
   13.500000    3.384298    3.265173    3.430085    0.043895   -0.017539    0.131488
   14.000000    2.917926    2.966554    3.026612   -0.068495   -0.048953   -0.085035
   14.500000    2.561660    2.717679    2.675054   -0.043660   -0.074307    0.017299
   15.000000    2.467921    2.565400    2.622739    0.035649   -0.047284    0.026137
   15.500000    2.268579    2.159304    2.152714   -0.038008   -0.101610    0.021250
   16.000000    2.030053    2.074659    2.021861    0.085827    0.030138   -0.033918
   16.500000    2.592962    2.239946    2.120694    0.096022    0.047056    0.104736
   17.000000    1.565463    1.557662    1.494141   -0.013967    0.015614    0.036366
   17.500000    1.353620    1.282634    1.302063   -0.015903    0.066494    0.009634
   18.000000    1.095741    1.058781    1.059036    0.054108    0.005339   -0.004341
   18.500000    0.932469    0.937287    0.921774    0.012079    0.029022   -0.025318
   19.000000    0.855001    0.896512    0.889611   -0.012883   -0.015165   -0.021827
   19.500000    0.833212    0.910234    0.842320   -0.004041   -0.012581   -0.005453
   20.000000    0.789175    0.829089    0.742260    0.013957   -0.011333   -0.003226
   20.500000    0.679760    0.697576    0.701513    0.016876   -0.008335   -0.003717
   21.000000    0.601288    0.593729    0.577669   -0.013153   -0.012085   -0.007906
   21.500000    0.499948    0.522935    0.470566   -0.029930   -0.006420   -0.004537
   22.000000    0.403746    0.439739    0.422893   -0.012276   -0.004142    0.009318
   22.500000    0.350378    0.376768    0.379516    0.002428   -0.008068    0.004734
   23.000000    0.314945    0.321261    0.327283   -0.005498    0.002053    0.003793
   23.500000    0.303775    0.301661    0.309084    0.000629    0.001215   -0.008598
```

Every transition under 30 eV was moved up by the 0.925 eV that brings the gap to HSE06's, with its dipole kept, and ε₁ was found again. That takes the mean static permittivity from 5.19 to 4.53, with principal values from 4.40 to 4.67.

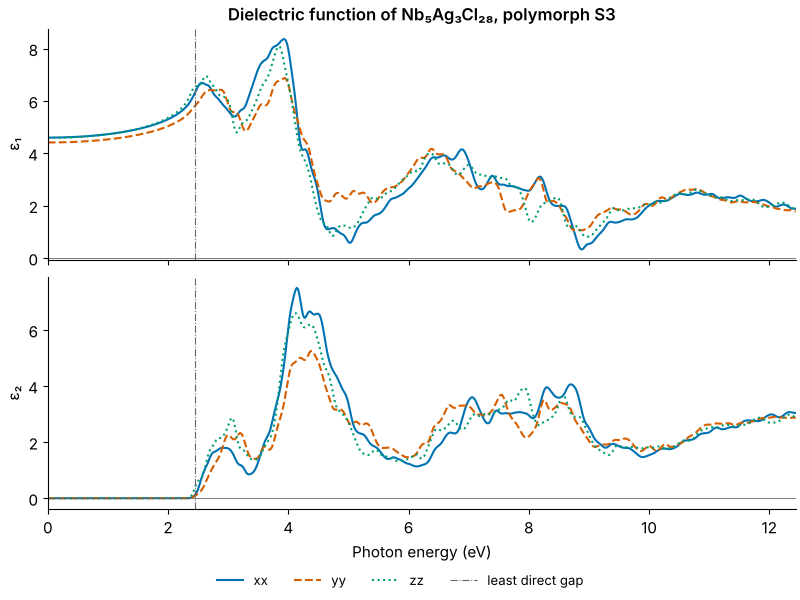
The real (top) and imaginary (bottom) diagonal parts of the dielectric tensor from independent transitions in r²SCAN+rVV10, moved up by 0.93 eV to HSE06's gap, smoothed by 0.05 eV.

The table gives the tensor that results, in the axes above, each value as a mean over 0.02 eV. The complex index is n + ik = √ε, the absorption coefficient is α = 4πk/λ, and the reflectance face on is |(√ε − 1)/(√ε + 1)|². In the table n, k and α are those of the mean of the tensor's diagonal, and R is the mean over its three principal polarisations.

| Energy (eV) | ε₁ xx | ε₁ yy | ε₁ zz | ε₁ xy | ε₁ xz | ε₁ yz | ε₂ xx | ε₂ yy | ε₂ zz | ε₂ xy | ε₂ xz | ε₂ yz | n | k | α (1/µm) | R (%) |
| --- | --- | --- | --- | --- | --- | --- | --- | --- | --- | --- | --- | --- | --- | --- | --- | --- |
| 0.0 | 4.60 | 4.41 | 4.59 | -0.03 | 0.07 | -0.04 | 0.00 | 0.00 | 0.00 | 0.00 | 0.00 | 0.00 | 2.129 | 0.000 | 0.00 | 13.0 |
| 0.5 | 4.63 | 4.44 | 4.62 | -0.03 | 0.07 | -0.04 | 0.00 | 0.00 | 0.00 | 0.00 | 0.00 | 0.00 | 2.136 | 0.000 | 0.00 | 13.1 |
| 1.0 | 4.73 | 4.53 | 4.72 | -0.04 | 0.07 | -0.04 | 0.00 | 0.00 | 0.00 | 0.00 | 0.00 | 0.00 | 2.159 | 0.000 | 0.00 | 13.5 |
| 1.5 | 4.92 | 4.70 | 4.93 | -0.04 | 0.08 | -0.04 | 0.00 | 0.00 | 0.00 | 0.00 | 0.00 | 0.00 | 2.203 | 0.000 | 0.00 | 14.1 |
| 1.6 | 4.98 | 4.75 | 4.99 | -0.04 | 0.08 | -0.04 | 0.00 | 0.00 | 0.00 | 0.00 | 0.00 | 0.00 | 2.215 | 0.000 | 0.00 | 14.3 |
| 1.7 | 5.04 | 4.81 | 5.06 | -0.04 | 0.08 | -0.04 | 0.00 | 0.00 | 0.00 | 0.00 | 0.00 | 0.00 | 2.230 | 0.000 | 0.00 | 14.5 |
| 1.8 | 5.11 | 4.87 | 5.14 | -0.04 | 0.09 | -0.04 | 0.00 | 0.00 | 0.00 | 0.00 | 0.00 | 0.00 | 2.246 | 0.000 | 0.00 | 14.7 |
| 1.9 | 5.20 | 4.95 | 5.24 | -0.04 | 0.09 | -0.04 | 0.00 | 0.00 | 0.00 | 0.00 | 0.00 | 0.00 | 2.264 | 0.000 | 0.00 | 15.0 |
| 2.0 | 5.29 | 5.03 | 5.35 | -0.04 | 0.09 | -0.04 | 0.00 | 0.00 | 0.00 | 0.00 | 0.00 | 0.00 | 2.286 | 0.000 | 0.00 | 15.3 |
| 2.1 | 5.41 | 5.13 | 5.49 | -0.04 | 0.09 | -0.03 | 0.00 | 0.00 | 0.00 | 0.00 | 0.00 | 0.00 | 2.312 | 0.000 | 0.00 | 15.7 |
| 2.2 | 5.56 | 5.26 | 5.66 | -0.04 | 0.10 | -0.02 | 0.00 | 0.00 | 0.00 | 0.00 | 0.00 | 0.00 | 2.344 | 0.000 | 0.00 | 16.1 |
| 2.3 | 5.75 | 5.42 | 5.90 | -0.03 | 0.10 | 0.00 | 0.00 | 0.00 | 0.00 | 0.00 | 0.00 | 0.00 | 2.386 | 0.000 | 0.00 | 16.7 |
| 2.4 | 6.06 | 5.66 | 6.36 | -0.01 | 0.11 | 0.07 | 0.00 | 0.00 | 0.00 | 0.00 | 0.00 | 0.00 | 2.455 | 0.000 | 0.00 | 17.7 |
| 2.5 | 6.51 | 5.86 | 6.25 | 0.07 | 0.26 | -0.09 | 0.23 | 0.18 | 1.00 | -0.10 | -0.23 | 0.30 | 2.493 | 0.094 | 2.39 | 18.4 |
| 2.6 | 6.60 | 6.35 | 6.92 | -0.10 | 0.02 | -0.13 | 0.87 | 0.33 | 0.51 | 0.35 | 0.40 | 0.21 | 2.576 | 0.111 | 2.92 | 19.6 |
| 2.7 | 6.92 | 6.39 | 6.46 | -0.44 | -0.37 | -0.43 | 1.60 | 0.84 | 1.41 | 0.08 | 0.25 | -0.02 | 2.578 | 0.249 | 6.81 | 19.8 |
| 2.8 | 6.36 | 6.45 | 6.98 | -0.50 | -0.07 | -0.03 | 1.52 | 1.29 | 2.45 | -0.03 | -0.43 | 0.16 | 2.591 | 0.338 | 9.59 | 20.4 |
| 2.9 | 6.00 | 6.62 | 6.47 | 0.10 | 0.04 | -0.33 | 1.72 | 1.66 | 2.00 | -0.13 | -0.38 | 0.04 | 2.547 | 0.352 | 10.36 | 19.8 |
| 3.0 | 5.61 | 5.73 | 6.17 | -0.36 | 0.30 | 0.04 | 2.08 | 2.53 | 2.50 | 0.26 | -0.32 | 0.04 | 2.463 | 0.481 | 14.63 | 19.5 |
| 3.1 | 5.24 | 5.35 | 4.24 | -0.22 | 0.22 | -0.37 | 1.67 | 2.03 | 3.01 | 0.10 | -0.14 | 0.48 | 2.277 | 0.492 | 15.44 | 17.5 |
| 3.2 | 5.97 | 5.34 | 5.27 | -0.63 | 0.14 | 0.02 | 1.07 | 2.68 | 1.58 | -0.34 | 0.02 | -0.41 | 2.381 | 0.373 | 12.11 | 17.8 |
| 3.3 | 5.74 | 4.72 | 5.15 | -0.04 | 0.53 | -0.47 | 0.67 | 1.86 | 1.51 | -0.23 | 0.02 | 0.10 | 2.299 | 0.292 | 9.78 | 16.3 |
| 3.4 | 6.44 | 5.38 | 5.70 | -0.22 | 0.55 | -0.22 | 0.88 | 1.51 | 1.45 | -0.34 | 0.09 | -0.23 | 2.431 | 0.263 | 9.08 | 17.8 |
| 3.5 | 7.24 | 5.67 | 6.09 | 0.09 | 0.54 | -0.29 | 1.27 | 1.38 | 1.33 | -0.24 | 0.16 | -0.02 | 2.530 | 0.262 | 9.31 | 19.2 |
| 3.6 | 7.67 | 5.69 | 6.59 | -0.18 | 0.16 | -0.38 | 1.93 | 2.15 | 1.92 | -0.24 | 0.26 | -0.05 | 2.607 | 0.384 | 14.00 | 20.7 |
| 3.7 | 7.96 | 6.06 | 7.07 | -0.29 | 0.30 | -0.45 | 2.10 | 1.58 | 2.20 | -0.08 | -0.08 | -0.12 | 2.677 | 0.366 | 13.72 | 21.5 |
| 3.8 | 7.78 | 6.87 | 7.90 | 0.09 | 0.69 | -0.58 | 3.28 | 2.38 | 2.93 | -0.38 | -0.15 | -0.46 | 2.789 | 0.513 | 19.77 | 23.6 |
| 3.9 | 8.26 | 6.71 | 8.15 | -0.37 | 1.26 | -0.54 | 4.36 | 2.75 | 4.92 | -0.08 | 0.42 | -0.26 | 2.863 | 0.700 | 27.67 | 25.5 |
| 4.0 | 8.21 | 6.89 | 6.74 | -0.44 | 1.28 | -0.84 | 6.45 | 4.28 | 5.79 | -1.07 | 1.66 | -1.13 | 2.864 | 0.962 | 38.99 | 27.2 |
| 4.1 | 6.72 | 5.38 | 5.27 | 0.40 | 0.55 | -0.48 | 6.69 | 4.31 | 6.27 | -0.59 | 1.41 | -1.19 | 2.641 | 1.089 | 45.26 | 26.5 |
| 4.2 | 3.56 | 4.75 | 3.74 | 1.21 | -1.38 | 0.46 | 6.88 | 5.22 | 6.32 | -0.91 | 1.77 | -0.82 | 2.383 | 1.289 | 54.85 | 28.1 |
| 4.3 | 4.75 | 4.54 | 3.74 | 1.25 | -0.82 | 0.13 | 6.29 | 4.72 | 6.33 | -0.03 | 0.58 | -0.73 | 2.405 | 1.201 | 52.36 | 26.6 |
| 4.4 | 3.18 | 3.45 | 2.71 | 1.02 | -1.11 | 0.69 | 6.28 | 5.20 | 6.87 | 0.63 | -0.17 | -0.79 | 2.234 | 1.369 | 61.04 | 28.0 |
| 4.5 | 2.49 | 2.87 | 1.77 | 0.26 | -0.41 | 0.39 | 6.57 | 4.76 | 5.79 | 0.59 | 0.09 | -0.78 | 2.069 | 1.380 | 62.93 | 26.9 |
| 4.6 | 0.90 | 2.09 | 1.23 | 0.24 | -0.70 | 1.01 | 5.80 | 3.70 | 4.54 | 0.45 | -0.11 | -0.15 | 1.773 | 1.319 | 61.52 | 25.5 |
| 4.7 | 0.90 | 1.81 | 0.68 | 0.02 | -0.34 | 0.63 | 4.88 | 3.37 | 4.57 | 0.13 | -0.25 | -0.31 | 1.666 | 1.282 | 61.06 | 24.2 |
| 4.8 | 1.05 | 2.68 | 1.09 | 0.05 | -0.21 | 0.58 | 4.24 | 2.93 | 3.03 | 0.07 | -0.18 | -0.23 | 1.638 | 1.038 | 50.48 | 19.4 |
| 4.9 | 0.81 | 2.41 | 1.17 | 0.17 | -0.23 | 0.72 | 3.91 | 3.36 | 3.35 | 0.26 | 0.01 | 0.17 | 1.628 | 1.088 | 54.02 | 20.4 |
| 5.0 | 0.31 | 2.15 | 1.13 | -0.09 | -0.21 | 0.51 | 3.55 | 2.53 | 2.90 | 0.14 | -0.20 | 0.18 | 1.487 | 1.007 | 51.03 | 18.4 |
| 5.1 | 0.93 | 2.78 | 1.30 | -0.08 | -0.09 | 0.70 | 2.30 | 2.74 | 2.16 | 0.05 | -0.07 | 0.02 | 1.515 | 0.792 | 40.96 | 14.1 |
| 5.2 | 1.33 | 2.45 | 1.58 | -0.03 | -0.07 | 0.27 | 2.20 | 2.47 | 1.52 | 0.11 | -0.04 | 0.31 | 1.503 | 0.687 | 36.20 | 10.9 |
| 5.3 | 1.24 | 2.40 | 1.98 | 0.03 | 0.01 | 0.28 | 2.16 | 2.81 | 1.53 | 0.12 | 0.08 | 0.25 | 1.539 | 0.704 | 37.82 | 11.5 |
| 5.4 | 1.60 | 1.97 | 2.41 | -0.32 | -0.06 | 0.15 | 1.90 | 2.45 | 1.75 | -0.27 | -0.09 | 0.22 | 1.556 | 0.654 | 35.77 | 10.7 |
| 5.5 | 1.56 | 2.18 | 2.13 | 0.13 | -0.15 | 0.17 | 1.79 | 1.93 | 1.73 | -0.19 | -0.07 | 0.08 | 1.522 | 0.598 | 33.31 | 9.5 |
| 5.6 | 1.79 | 2.51 | 2.43 | 0.07 | -0.13 | 0.08 | 1.41 | 1.65 | 1.35 | 0.09 | 0.02 | 0.24 | 1.569 | 0.469 | 26.62 | 8.1 |
| 5.7 | 2.35 | 2.75 | 2.51 | -0.10 | 0.06 | 0.07 | 1.33 | 1.79 | 1.44 | -0.07 | 0.11 | 0.17 | 1.657 | 0.458 | 26.47 | 8.8 |
| 5.8 | 2.27 | 2.72 | 2.76 | 0.25 | -0.09 | 0.00 | 1.36 | 1.62 | 1.30 | -0.05 | 0.07 | 0.11 | 1.664 | 0.430 | 25.26 | 8.7 |
| 5.9 | 2.35 | 2.91 | 3.11 | 0.09 | -0.06 | 0.10 | 1.23 | 1.39 | 1.32 | 0.02 | 0.11 | -0.04 | 1.713 | 0.383 | 22.91 | 8.8 |
| 6.0 | 2.82 | 3.38 | 3.29 | 0.12 | -0.26 | 0.24 | 1.31 | 1.54 | 1.40 | 0.03 | 0.08 | 0.02 | 1.820 | 0.389 | 23.67 | 10.2 |
| 6.1 | 2.91 | 3.58 | 3.48 | 0.23 | -0.30 | 0.10 | 1.15 | 1.47 | 1.59 | 0.18 | -0.17 | -0.01 | 1.862 | 0.377 | 23.32 | 10.6 |
| 6.2 | 3.25 | 4.04 | 3.31 | 0.14 | -0.15 | 0.23 | 1.18 | 2.12 | 1.28 | 0.49 | -0.09 | 0.24 | 1.921 | 0.397 | 24.95 | 11.5 |
| 6.3 | 3.47 | 3.74 | 4.12 | -0.14 | -0.12 | 0.03 | 1.03 | 1.81 | 1.45 | 0.09 | -0.02 | 0.07 | 1.976 | 0.362 | 23.10 | 12.1 |
| 6.4 | 3.98 | 4.48 | 4.41 | -0.08 | -0.02 | 0.42 | 1.56 | 2.51 | 2.20 | -0.01 | -0.26 | 0.36 | 2.129 | 0.491 | 31.86 | 15.1 |
| 6.5 | 3.71 | 3.93 | 3.28 | -0.16 | 0.31 | 0.25 | 1.80 | 2.51 | 2.66 | 0.25 | -0.24 | 0.34 | 1.995 | 0.582 | 38.33 | 14.5 |
| 6.6 | 3.93 | 3.99 | 3.61 | -0.56 | 0.14 | 0.09 | 2.13 | 2.76 | 2.78 | 0.16 | 0.13 | 0.56 | 2.057 | 0.621 | 41.57 | 15.6 |
| 6.7 | 3.78 | 3.17 | 3.63 | -0.27 | -0.10 | -0.10 | 2.54 | 3.37 | 3.02 | -0.19 | 0.03 | 0.56 | 2.017 | 0.737 | 50.08 | 16.5 |
| 6.8 | 3.79 | 3.27 | 2.93 | -0.40 | 0.07 | -0.37 | 2.20 | 3.30 | 2.74 | -0.12 | 0.10 | 0.48 | 1.955 | 0.702 | 48.40 | 15.5 |
| 6.9 | 4.23 | 2.91 | 3.27 | -0.16 | 0.06 | -0.61 | 2.99 | 3.41 | 2.46 | -0.53 | 0.01 | 0.30 | 2.003 | 0.737 | 51.54 | 16.5 |
| 7.0 | 3.62 | 2.74 | 3.66 | 0.21 | 0.03 | -0.43 | 3.42 | 3.36 | 2.69 | -0.55 | 0.33 | -0.22 | 1.992 | 0.792 | 56.20 | 17.0 |
| 7.1 | 2.73 | 2.49 | 3.36 | 0.27 | -0.31 | 0.27 | 3.79 | 2.98 | 3.14 | -0.14 | 0.07 | 0.08 | 1.902 | 0.868 | 62.49 | 17.2 |
| 7.2 | 2.53 | 2.85 | 3.32 | -0.09 | -0.20 | -0.26 | 3.17 | 3.26 | 2.98 | -0.05 | 0.16 | -0.11 | 1.894 | 0.828 | 60.44 | 16.5 |
| 7.3 | 2.86 | 2.92 | 3.21 | 0.03 | -0.04 | -0.13 | 2.78 | 3.07 | 3.14 | 0.00 | -0.02 | 0.10 | 1.902 | 0.788 | 58.28 | 15.9 |
| 7.4 | 3.51 | 2.89 | 3.39 | 0.06 | -0.05 | -0.15 | 2.90 | 2.90 | 2.78 | 0.01 | 0.28 | 0.09 | 1.950 | 0.734 | 55.02 | 15.7 |
| 7.5 | 2.58 | 2.53 | 3.07 | 0.24 | -0.56 | 0.04 | 3.15 | 3.43 | 3.18 | -0.03 | 0.40 | -0.08 | 1.867 | 0.871 | 66.21 | 17.2 |
| 7.6 | 2.84 | 1.43 | 3.20 | 0.19 | -0.38 | -0.19 | 2.98 | 3.25 | 3.01 | -0.21 | 0.03 | 0.05 | 1.796 | 0.857 | 66.01 | 16.7 |
| 7.7 | 2.92 | 1.78 | 2.65 | 0.08 | -0.54 | -0.14 | 2.82 | 2.72 | 3.51 | 0.06 | -0.15 | -0.29 | 1.780 | 0.848 | 66.15 | 15.8 |
| 7.8 | 2.69 | 1.79 | 2.96 | 0.15 | -0.48 | -0.05 | 3.07 | 2.78 | 3.61 | 0.15 | -0.72 | 0.07 | 1.802 | 0.875 | 69.15 | 16.2 |
| 7.9 | 2.56 | 1.96 | 2.33 | -0.19 | 0.35 | -0.28 | 3.09 | 2.25 | 3.97 | 0.09 | -0.81 | -0.20 | 1.751 | 0.886 | 70.91 | 16.1 |
| 8.0 | 2.40 | 2.57 | 1.07 | -0.14 | 0.77 | 0.15 | 2.99 | 2.15 | 3.58 | -0.03 | -0.24 | -0.32 | 1.666 | 0.873 | 70.75 | 16.6 |
| 8.1 | 3.00 | 2.80 | 1.60 | -0.32 | 0.86 | -0.09 | 2.81 | 2.35 | 2.74 | -0.34 | 0.43 | 0.04 | 1.743 | 0.755 | 61.98 | 14.4 |
| 8.2 | 3.34 | 3.18 | 2.23 | 0.04 | 0.68 | 0.04 | 3.44 | 3.22 | 2.56 | -0.19 | 0.52 | -0.14 | 1.892 | 0.813 | 67.53 | 16.1 |
| 8.3 | 2.33 | 1.53 | 2.03 | 0.22 | 0.11 | 0.42 | 4.10 | 3.12 | 2.65 | -0.16 | 0.50 | 0.06 | 1.702 | 0.966 | 81.29 | 17.2 |
| 8.4 | 1.90 | 2.26 | 2.20 | 0.25 | -0.28 | 0.12 | 3.77 | 3.34 | 2.65 | 0.13 | 0.31 | 0.00 | 1.733 | 0.940 | 80.02 | 17.1 |
| 8.5 | 1.89 | 2.08 | 2.45 | 0.28 | -0.65 | 0.30 | 3.62 | 3.48 | 3.45 | -0.22 | 0.42 | 0.43 | 1.768 | 0.994 | 85.64 | 18.6 |
| 8.6 | 1.99 | 1.64 | 1.21 | 0.55 | -0.41 | -0.17 | 3.52 | 3.22 | 3.87 | 0.07 | -0.18 | 0.38 | 1.658 | 1.066 | 92.90 | 19.5 |
| 8.7 | 1.10 | 0.96 | 1.07 | 0.14 | -0.12 | -0.46 | 4.02 | 3.27 | 2.75 | 0.68 | -0.11 | -0.03 | 1.508 | 1.110 | 97.89 | 19.8 |
| 8.8 | 0.53 | 1.13 | 1.15 | -0.04 | 0.32 | -0.14 | 3.79 | 2.47 | 2.70 | 0.33 | -0.29 | -0.12 | 1.426 | 1.047 | 93.43 | 18.2 |
| 8.9 | 0.12 | 0.93 | 0.63 | -0.09 | 0.06 | 0.12 | 2.70 | 2.18 | 2.63 | 0.02 | 0.20 | -0.08 | 1.249 | 1.001 | 90.28 | 17.7 |
| 9.0 | 0.47 | 1.00 | 0.74 | 0.19 | -0.13 | 0.11 | 2.75 | 2.15 | 2.36 | 0.04 | 0.17 | 0.10 | 1.278 | 0.947 | 86.41 | 16.1 |
| 9.1 | 0.71 | 1.50 | 1.03 | 0.21 | -0.26 | -0.21 | 2.23 | 1.77 | 1.96 | 0.15 | -0.03 | 0.03 | 1.292 | 0.769 | 70.89 | 12.1 |
| 9.2 | 0.93 | 1.67 | 1.21 | 0.07 | -0.09 | -0.23 | 2.09 | 1.94 | 1.72 | 0.05 | -0.02 | -0.01 | 1.336 | 0.717 | 66.87 | 10.8 |
| 9.3 | 1.28 | 1.68 | 1.42 | 0.03 | -0.18 | 0.01 | 1.69 | 1.86 | 1.52 | 0.21 | -0.09 | -0.12 | 1.359 | 0.623 | 58.69 | 8.7 |
| 9.4 | 1.22 | 1.91 | 2.04 | -0.04 | -0.12 | -0.06 | 1.98 | 2.08 | 1.64 | 0.13 | -0.13 | 0.05 | 1.465 | 0.649 | 61.88 | 10.1 |
| 9.5 | 1.29 | 1.81 | 1.63 | -0.05 | -0.08 | -0.08 | 1.87 | 1.96 | 1.71 | 0.24 | -0.13 | 0.02 | 1.415 | 0.652 | 62.77 | 9.5 |
| 9.6 | 1.44 | 1.70 | 1.77 | -0.19 | 0.01 | -0.06 | 1.75 | 2.14 | 1.77 | 0.18 | -0.08 | -0.06 | 1.438 | 0.656 | 63.79 | 9.8 |
| 9.7 | 1.43 | 1.61 | 1.89 | -0.06 | -0.06 | -0.09 | 1.73 | 1.97 | 1.78 | 0.07 | -0.10 | 0.02 | 1.433 | 0.637 | 62.65 | 9.4 |
| 9.8 | 1.51 | 1.74 | 1.82 | -0.09 | -0.08 | -0.20 | 1.58 | 1.76 | 1.87 | 0.10 | -0.11 | -0.08 | 1.434 | 0.605 | 60.12 | 8.8 |
| 9.9 | 1.84 | 2.11 | 2.15 | -0.07 | 0.06 | -0.21 | 1.51 | 1.64 | 1.79 | 0.13 | -0.14 | -0.13 | 1.526 | 0.540 | 54.21 | 8.5 |
| 10.0 | 2.01 | 2.00 | 1.97 | -0.10 | 0.07 | -0.07 | 1.62 | 1.91 | 1.79 | 0.06 | -0.04 | -0.32 | 1.527 | 0.580 | 58.80 | 9.1 |
| 10.1 | 2.16 | 1.94 | 2.13 | -0.15 | 0.06 | 0.08 | 1.64 | 1.58 | 1.89 | 0.04 | -0.13 | -0.29 | 1.542 | 0.551 | 56.44 | 8.9 |
| 10.2 | 2.15 | 2.36 | 2.02 | -0.04 | 0.04 | 0.07 | 1.76 | 1.77 | 1.86 | 0.05 | 0.03 | -0.14 | 1.581 | 0.568 | 58.69 | 9.5 |
| 10.3 | 2.14 | 2.10 | 2.26 | -0.14 | -0.06 | 0.11 | 1.75 | 1.92 | 1.72 | -0.02 | 0.06 | -0.21 | 1.578 | 0.568 | 59.35 | 9.5 |
| 10.4 | 2.34 | 2.37 | 2.36 | 0.01 | 0.00 | 0.12 | 1.84 | 1.84 | 1.81 | 0.00 | -0.03 | -0.06 | 1.634 | 0.559 | 58.95 | 9.9 |
| 10.5 | 2.55 | 2.51 | 2.51 | -0.07 | -0.08 | 0.18 | 1.81 | 1.89 | 1.90 | 0.00 | 0.11 | -0.15 | 1.683 | 0.555 | 59.08 | 10.4 |
| 10.6 | 2.42 | 2.66 | 2.44 | -0.12 | -0.19 | 0.20 | 2.06 | 1.98 | 2.05 | -0.01 | -0.10 | -0.06 | 1.694 | 0.599 | 64.38 | 11.1 |
| 10.7 | 2.42 | 2.60 | 2.53 | -0.04 | -0.12 | 0.19 | 2.10 | 2.26 | 2.01 | -0.03 | -0.06 | -0.01 | 1.704 | 0.624 | 67.63 | 11.5 |
| 10.8 | 2.62 | 2.75 | 2.67 | -0.01 | -0.05 | 0.06 | 2.29 | 2.45 | 2.32 | 0.01 | -0.18 | -0.02 | 1.766 | 0.666 | 72.89 | 12.7 |
| 10.9 | 2.39 | 2.56 | 2.45 | -0.02 | 0.06 | 0.17 | 2.34 | 2.61 | 2.49 | 0.02 | -0.18 | -0.02 | 1.727 | 0.718 | 79.33 | 13.2 |
| 11.0 | 2.41 | 2.32 | 2.36 | -0.07 | -0.02 | 0.17 | 2.26 | 2.55 | 2.41 | 0.00 | -0.02 | 0.06 | 1.694 | 0.710 | 79.20 | 12.7 |
| 11.1 | 2.40 | 2.32 | 2.22 | -0.03 | 0.03 | 0.10 | 2.57 | 2.77 | 2.47 | 0.06 | -0.12 | 0.20 | 1.703 | 0.765 | 86.11 | 13.7 |
| 11.2 | 2.26 | 2.19 | 2.35 | 0.02 | 0.00 | 0.06 | 2.43 | 2.71 | 2.55 | -0.01 | -0.06 | 0.01 | 1.686 | 0.760 | 86.23 | 13.5 |
| 11.3 | 2.34 | 2.23 | 2.20 | 0.00 | 0.02 | 0.11 | 2.55 | 2.74 | 2.62 | 0.14 | -0.22 | -0.09 | 1.692 | 0.779 | 89.24 | 13.8 |
| 11.4 | 2.28 | 2.04 | 2.10 | -0.02 | 0.12 | 0.15 | 2.59 | 2.50 | 2.52 | 0.00 | -0.10 | 0.07 | 1.652 | 0.768 | 88.76 | 13.3 |
| 11.5 | 2.55 | 2.25 | 2.20 | -0.04 | 0.13 | 0.12 | 2.52 | 2.65 | 2.66 | 0.05 | 0.04 | 0.11 | 1.708 | 0.765 | 89.15 | 13.8 |
| 11.6 | 2.26 | 2.08 | 2.21 | -0.10 | 0.07 | -0.03 | 2.77 | 2.70 | 2.67 | 0.10 | 0.10 | 0.04 | 1.683 | 0.806 | 94.77 | 14.2 |
| 11.7 | 2.08 | 2.07 | 2.20 | -0.06 | 0.06 | -0.04 | 2.75 | 2.77 | 2.65 | 0.17 | -0.03 | 0.16 | 1.669 | 0.817 | 96.87 | 14.3 |
| 11.8 | 2.15 | 2.08 | 2.13 | -0.23 | 0.06 | 0.09 | 2.78 | 2.87 | 2.86 | -0.10 | 0.01 | 0.08 | 1.682 | 0.843 | 100.86 | 14.9 |
| 11.9 | 2.28 | 2.02 | 1.88 | -0.08 | 0.08 | 0.03 | 2.81 | 2.87 | 2.80 | -0.20 | -0.03 | 0.12 | 1.668 | 0.849 | 102.35 | 14.9 |
| 12.0 | 2.17 | 1.95 | 2.01 | -0.07 | 0.10 | -0.01 | 2.99 | 2.86 | 2.71 | -0.05 | 0.09 | 0.06 | 1.667 | 0.857 | 104.18 | 15.0 |
| 12.1 | 1.90 | 1.84 | 2.01 | -0.07 | -0.02 | 0.05 | 2.88 | 2.92 | 2.70 | 0.03 | 0.13 | 0.06 | 1.634 | 0.868 | 106.40 | 15.0 |
| 12.2 | 2.03 | 1.83 | 2.13 | -0.05 | -0.02 | -0.01 | 2.81 | 2.84 | 2.78 | -0.13 | 0.01 | 0.03 | 1.649 | 0.851 | 105.20 | 14.8 |
| 12.3 | 2.01 | 1.75 | 2.05 | -0.01 | 0.05 | 0.02 | 3.16 | 2.80 | 2.92 | -0.02 | -0.01 | 0.05 | 1.654 | 0.894 | 111.45 | 15.7 |
| 12.4 | 1.84 | 1.79 | 1.82 | -0.01 | 0.01 | -0.04 | 3.03 | 2.95 | 2.90 | -0.04 | 0.02 | 0.02 | 1.627 | 0.910 | 114.36 | 15.8 |
| 12.5 | 1.74 | 1.80 | 1.92 | -0.08 | 0.15 | -0.08 | 3.04 | 2.81 | 2.98 | -0.06 | 0.03 | 0.04 | 1.624 | 0.905 | 114.70 | 15.7 |
| 13.0 | 1.80 | 1.74 | 1.81 | 0.01 | 0.01 | 0.09 | 3.17 | 3.07 | 3.23 | 0.06 | 0.07 | 0.06 | 1.644 | 0.960 | 126.47 | 16.9 |
| 13.5 | 0.99 | 1.39 | 1.30 | -0.08 | -0.05 | 0.05 | 3.46 | 3.39 | 3.21 | 0.07 | 0.08 | 0.08 | 1.549 | 1.083 | 148.24 | 19.3 |
| 14.0 | 0.68 | 0.97 | 0.90 | -0.11 | -0.08 | -0.14 | 3.59 | 3.48 | 3.56 | -0.10 | -0.07 | 0.02 | 1.499 | 1.182 | 167.73 | 21.6 |
| 14.5 | 0.10 | 0.39 | 0.24 | -0.06 | -0.07 | -0.17 | 3.41 | 3.33 | 3.39 | -0.07 | 0.05 | -0.03 | 1.348 | 1.254 | 184.27 | 23.9 |
| 15.0 | -0.12 | -0.02 | -0.12 | 0.09 | -0.04 | -0.11 | 2.69 | 2.91 | 2.95 | -0.03 | -0.11 | -0.14 | 1.176 | 1.212 | 184.25 | 24.2 |
| 15.5 | -0.07 | -0.21 | -0.13 | 0.09 | -0.08 | 0.09 | 2.54 | 2.73 | 2.65 | 0.04 | 0.00 | -0.06 | 1.119 | 1.179 | 185.21 | 23.9 |
| 16.0 | -0.25 | -0.33 | -0.46 | 0.06 | -0.02 | 0.04 | 2.35 | 2.39 | 2.46 | -0.02 | 0.00 | -0.04 | 1.018 | 1.178 | 190.97 | 25.4 |
| 16.5 | -0.33 | -0.40 | -0.46 | 0.03 | 0.01 | 0.04 | 2.27 | 2.03 | 2.10 | 0.01 | 0.00 | -0.06 | 0.941 | 1.133 | 189.40 | 25.5 |
| 17.0 | -0.35 | -0.37 | -0.31 | 0.03 | -0.06 | 0.08 | 2.07 | 1.94 | 1.91 | 0.10 | 0.03 | 0.08 | 0.910 | 1.083 | 186.65 | 24.6 |
| 17.5 | -0.72 | -0.66 | -0.58 | -0.09 | -0.05 | 0.00 | 2.11 | 2.27 | 2.20 | 0.03 | -0.03 | 0.16 | 0.905 | 1.213 | 215.24 | 29.1 |
| 18.0 | -0.79 | -0.73 | -0.70 | -0.08 | 0.02 | 0.06 | 1.57 | 1.48 | 1.52 | -0.01 | 0.03 | 0.08 | 0.690 | 1.102 | 201.05 | 32.2 |
| 18.5 | -0.67 | -0.64 | -0.55 | 0.01 | 0.00 | -0.08 | 1.18 | 1.29 | 1.32 | 0.03 | 0.00 | 0.00 | 0.628 | 1.006 | 188.56 | 31.5 |
| 19.0 | -0.49 | -0.48 | -0.48 | -0.02 | 0.02 | -0.04 | 1.09 | 1.09 | 1.09 | 0.01 | -0.01 | -0.03 | 0.597 | 0.915 | 176.20 | 29.5 |
| 19.5 | -0.42 | -0.39 | -0.36 | -0.02 | 0.01 | -0.07 | 0.98 | 0.96 | 0.95 | 0.01 | 0.01 | -0.01 | 0.570 | 0.846 | 167.23 | 28.3 |
| 20.0 | -0.31 | -0.26 | -0.27 | 0.02 | -0.02 | -0.02 | 0.84 | 0.89 | 0.88 | 0.02 | -0.02 | -0.03 | 0.566 | 0.772 | 156.48 | 25.8 |
| 20.5 | -0.30 | -0.27 | -0.27 | 0.00 | 0.01 | 0.01 | 0.77 | 0.87 | 0.85 | 0.00 | 0.02 | -0.01 | 0.545 | 0.759 | 157.71 | 26.5 |
| 21.0 | -0.26 | -0.25 | -0.23 | -0.01 | -0.01 | 0.01 | 0.75 | 0.82 | 0.79 | 0.01 | 0.01 | -0.01 | 0.537 | 0.731 | 155.51 | 25.9 |
| 21.5 | -0.23 | -0.27 | -0.30 | -0.03 | -0.01 | 0.01 | 0.64 | 0.69 | 0.66 | 0.00 | -0.01 | -0.02 | 0.473 | 0.699 | 152.34 | 28.8 |
| 22.0 | -0.17 | -0.21 | -0.23 | -0.01 | 0.00 | 0.01 | 0.60 | 0.56 | 0.59 | -0.01 | 0.00 | 0.01 | 0.454 | 0.641 | 142.88 | 28.1 |
| 22.5 | -0.16 | -0.19 | -0.14 | 0.00 | 0.00 | 0.03 | 0.50 | 0.50 | 0.48 | 0.00 | 0.00 | 0.01 | 0.422 | 0.584 | 133.29 | 28.6 |
| 23.0 | -0.10 | -0.11 | -0.10 | 0.01 | 0.01 | -0.01 | 0.41 | 0.43 | 0.42 | -0.01 | 0.00 | 0.00 | 0.406 | 0.517 | 120.60 | 27.7 |
| 23.5 | -0.02 | -0.05 | -0.04 | 0.00 | -0.02 | 0.01 | 0.36 | 0.37 | 0.36 | -0.01 | 0.00 | -0.01 | 0.405 | 0.446 | 106.11 | 25.5 |
| 24.0 | 0.03 | 0.03 | 0.03 | 0.01 | -0.01 | 0.00 | 0.32 | 0.34 | 0.33 | 0.00 | 0.00 | 0.01 | 0.425 | 0.388 | 94.38 | 22.1 |
| 24.5 | 0.06 | 0.07 | 0.06 | 0.00 | 0.00 | 0.00 | 0.28 | 0.30 | 0.29 | 0.00 | -0.01 | 0.00 | 0.424 | 0.340 | 84.41 | 20.9 |

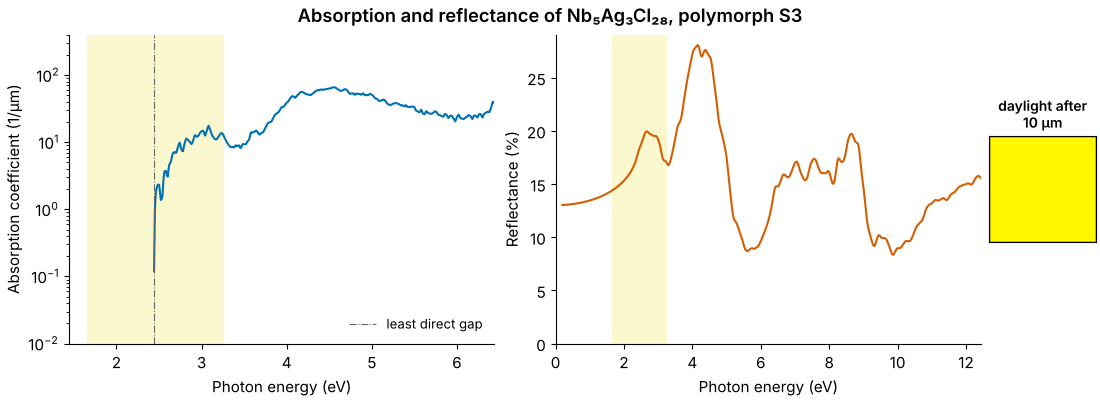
The absorption coefficient of the mean permittivity (left), and the reflectance face on as a mean over polarisations, smoothed by 0.05 eV (middle), moved up by 0.93 eV to HSE06's gap. Yellow marks the visible range. The square is the colour of daylight after 10 µm of the crystal, with no loss to reflection.

Daylight that has passed 10 µm of the crystal has the CIELAB coordinates L* 96, a* -15, b* 134, which is yellow. With no shift it has L* 0, a* 0, b* 0, which is black. Daylight and the eye are the CIE's standards, D65 and the observer of 1931.

These are the most prominent peaks of the mean ε₂ between bands below 12 eV, after smoothing by 0.1 eV. The shares are those of the transitions within 0.25 eV of each, by the shells on which they start and end.

| Energy (eV) | ε₂ | Largest shares |
| --- | --- | --- |
| 3.02 | 2.09 | Ag d → Nb d 52%, Cl p → Nb d 28% and Ag d → Cl p 11% |
| 4.18 | 6.06 | Cl p → Nb d 54%, Ag d → Nb d 26% and Cl p → Cl p 11% |
| 8.58 | 3.48 | Cl p → Nb d 42%, Cl p → Cl p 15% and Ag d → Nb d 10% |

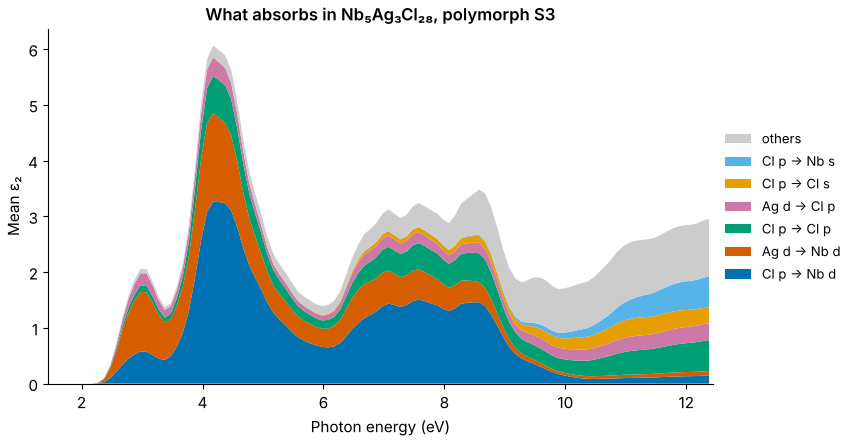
The mean ε₂, moved up by 0.93 eV to HSE06's gap, smoothed by 0.1 eV and split by the shells on which its transitions start and end. The shares are those at the coarser mesh's points, by the states' weights in the atoms' spheres.

#### Energy loss and films

A fast electron loses energy in proportion to −Im(1/ε), which peaks at a plasmon, where ε₁ passes through zero. A peak at which ε₁ stays far from zero comes from transitions between bands, and the main plasmon can lie above the range shown. Local fields, which are left out, move such peaks, and transitions above 30 eV count here only by their static part. The curve is highest near the end of its range, and isn't reliable there, since local fields can damp such a rise strongly and the calculated bands are running out.

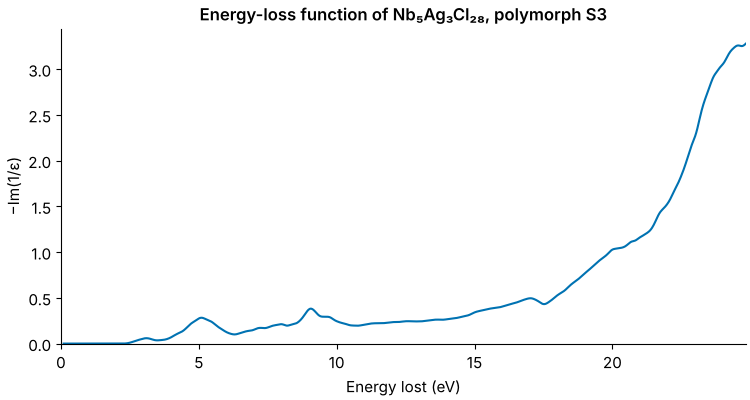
The loss function of the mean permittivity, as fast electrons would see it at small angles, moved up by 0.93 eV to HSE06's gap, smoothed by 0.1 eV.

A free-standing film of thickness d passes the share |(1 − r²) e^(iδ) / (1 − r² e^(2iδ))|² of the light, with r = (√ε − 1)/(√ε + 1) and δ = 2π √ε d/λ. The table gives it in %, for the mean permittivity.

| Wavelength (nm) | 50 nm | 200 nm | 1000 nm |
| --- | --- | --- | --- |
| 193 | 10.7 | 0.0 | 0.0 |
| 248 | 7.8 | 0.0 | 0.0 |
| 355 | 40.3 | 10.6 | 0.0 |
| 405 | 29.3 | 3.5 | 0.0 |
| 486 | 41.9 | 44.6 | 4.4 |
| 589 | 55.9 | 54.3 | 85.3 |
| 656 | 60.7 | 58.3 | 92.3 |
| 1064 | 79.3 | 82.1 | 95.7 |
| 1550 | 88.8 | 59.3 | 76.5 |
| 2500 | 95.3 | 65.1 | 69.6 |

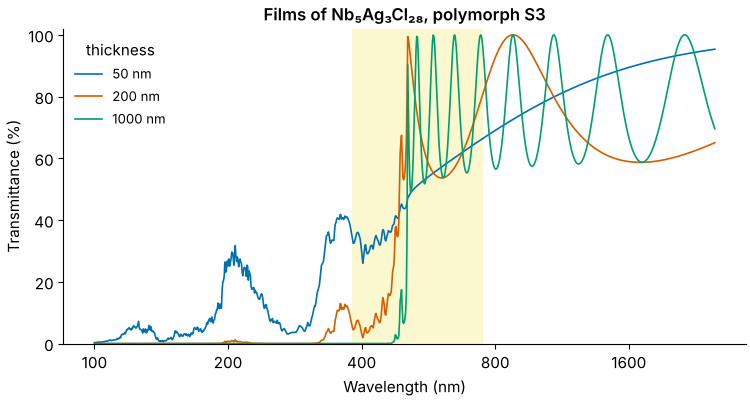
The transmittance of free-standing films of fine grains, with their interference fringes, moved up by 0.93 eV to HSE06's gap. Yellow marks the visible range.

#### Refractive index

Under the gap the principal indices are the roots of the tensor's eigenvalues, and the birefringence is the greatest less the least. The lattice's part, which lowers the index in the infrared, is left out.

| Wavelength (nm) | Least | Middle | Greatest | Mean | Birefringence |
| --- | --- | --- | --- | --- | --- |
| 589 | 2.265 | 2.314 | 2.359 | 2.313 | 0.093 |
| 656 | 2.220 | 2.262 | 2.304 | 2.262 | 0.084 |
| 1064 | 2.136 | 2.169 | 2.206 | 2.170 | 0.070 |
| 1550 | 2.115 | 2.145 | 2.181 | 2.147 | 0.066 |
| 2500 | 2.104 | 2.133 | 2.169 | 2.136 | 0.065 |
| 5000 | 2.099 | 2.128 | 2.163 | 2.130 | 0.064 |

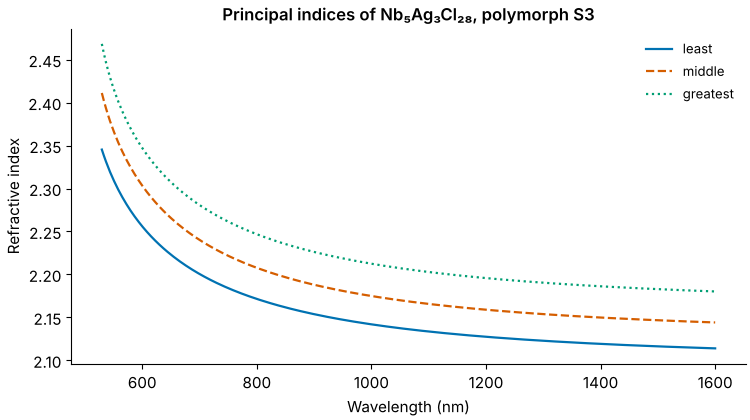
The three principal refractive indices where the crystal doesn't absorb by direct transitions, moved up by 0.93 eV to HSE06's gap. The lattice's part is left out.

Up to 1.83 eV the mean permittivity fits Sellmeier's form n² = 3.0226 + 1.5092 λ²/(λ² − 0.11990), with λ in µm, and misses by 3.8e-04 as a root mean square. From it come the group index, n − λ dn/dλ, and the dispersion of the group velocity, λ³/(2πc²) d²n/dλ². The lattice's part, which turns the dispersion negative in the infrared, is left out.

| Wavelength (nm) | Index | Group index | Dispersion (fs²/mm) |
| --- | --- | --- | --- |
| 1064 | 2.170 | 2.263 | 596 |
| 1550 | 2.147 | 2.186 | 340 |
| 2500 | 2.136 | 2.150 | 192 |

#### Excitons

The gap is indirect, so this is the exciton between the two band edges, and not the one that light makes directly. The band structure's run gave the edges' curvatures along x, y and z, as inverse masses in units of the free electron's: 0.105, 0.042, 0.199 for holes and 0.136, 0.084, 0.105 for electrons. Their means are 0.115 and 0.108, so the reduced mass is μ = 1/(0.115 + 0.108) = 4.471. With the electronic permittivity ε = 4.53, the hydrogen model binds an exciton by 13.606 eV × μ/ε² = 2962 meV, at a radius of 0.529 Å × ε/μ = 0.5 Å. That radius is under 8 Å, the least at which the model is trusted here, so the number only says that the exciton is tightly bound.

#### As a solar absorber

A film of thickness d with a mirror behind it absorbs the share 1 − exp(−2αd) of each energy in the standard spectrum AM1.5G (ASTM G173, 1000 W/m²), which gives its short-circuit current J. Its dark current is taken as the emission of a perfect absorber with its gap of 2.4290 eV, without spin–orbit coupling, at 300 K: J₀ = 2πq (kT)³ (x² + 2x + 2) exp(−x)/(h³c²) = 3.86e-35 mA/cm², with q the electron's charge and x the gap over kT. So a weak edge lowers the current, and isn't allowed to raise the open-circuit voltage, V = kT ln(J/J₀ + 1)/q. The efficiency is the greatest power on the diode's curve, J × V × the fill factor, over the sunlight's. All the sunlight above the gap would give 7.1 mA/cm² and 13.9%, which is Shockley and Queisser's limit. Defects, reflection and transport are left out.

| Thickness (nm) | J (mA/cm²) | Share of the light above the gap (%) | V (V) | Fill factor | Efficiency (%) |
| --- | --- | --- | --- | --- | --- |
| 50 | 3.50 | 49 | 2.081 | 0.934 | 6.8 |
| 100 | 4.89 | 69 | 2.090 | 0.934 | 9.5 |
| 200 | 5.92 | 83 | 2.094 | 0.934 | 11.6 |
| 500 | 6.64 | 93 | 2.097 | 0.934 | 13.0 |
| 1000 | 6.86 | 96 | 2.098 | 0.934 | 13.4 |
| 2000 | 6.92 | 97 | 2.098 | 0.934 | 13.6 |
| 5000 | 6.94 | 97 | 2.099 | 0.934 | 13.6 |

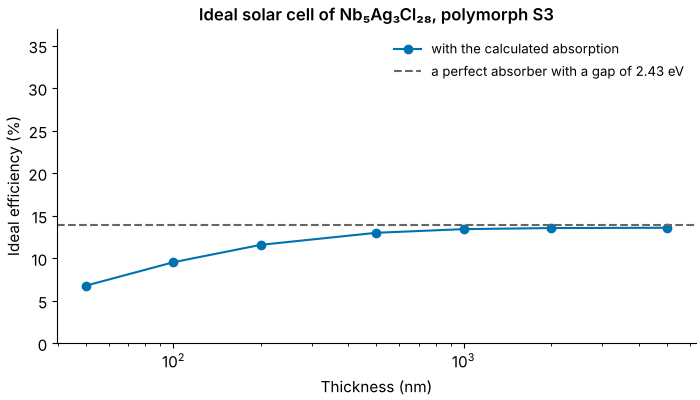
An ideal solar cell's efficiency against the film's thickness, with two passes of the light and a perfect absorber's dark current.

#### Error bars

Each value was found again from the coarser mesh's spectrum, and with the gap raised by its own error bar. Its error bar is the root of the sum of the two changes' squares. That covers the sampling of the Brillouin zone alone, and not along a₃, where both meshes have the same count. The last column has each value with r²SCAN+rVV10's own gap, and so shows how much it hangs on the functional. Neither covers excitons, local fields or the lattice's motion.

|  | Finer mesh | Coarser mesh | Gap raised by its error bar | ± | With no shift |
| --- | --- | --- | --- | --- | --- |
| Mean electronic permittivity after the shift | 4.531 | 4.537 | 4.530 | 0.006 | 5.193 |
| Least principal permittivity | 4.401 | 4.405 | 4.399 | 0.005 | 5.015 |
| Greatest principal permittivity | 4.672 | 4.677 | 4.671 | 0.005 | 5.380 |
| Mean index at 589 nm | 2.3129 | 2.3147 | 2.3121 | 0.0019 | – |
| Birefringence at 589 nm without local fields | 0.0934 | 0.0935 | 0.0933 | 0.0002 | – |
| Energy at which absorption first reaches 1 per µm (eV) | 2.452 | 2.448 | 2.453 | 0.004 | 1.533 |
| Absorption 0.5 eV above the least direct gap (1/µm) | 12.05 | 10.73 | 12.27 | 1.33 | 7.97 |
| Absorption 1 eV above the least direct gap (1/µm) | 9.04 | 9.77 | 8.85 | 0.76 | 6.59 |
| Ideal solar efficiency of a 500 nm film (%) | 13.00 | 12.79 | 12.99 | 0.21 | 29.74 |
| Ideal solar efficiency of a 2 µm film (%) | 13.56 | 13.49 | 13.54 | 0.07 | 31.48 |
| Solar limit of a perfect absorber with the same gap (%) | 13.95 | 13.95 | 13.90 | 0.05 | 32.04 |
| Reflectance at 589 nm (%) | 15.70 | 15.73 | 15.69 | 0.03 | 19.06 |

The error bar of HSE06's gaps is the 0.0024 eV between its two meshes, and covers the mesh alone.

#### Limits

The shift rests on HSE06. Another hybrid can give another gap, which the error bars don't cover.

The exciton's radius is too small for the hydrogen model, so its binding is only a rough size.

Local fields differ between the axes, so they can change the birefringence by far more than its error bar here. A self-consistent response to a field includes them, and this spectrum doesn't.



Further known sources of error: the limited number of empty bands.

## Carrier masses of Nb5Ag3Cl28 (S3)

The bands are VASP's, in r²SCAN, with a Hubbard U where the polymorph has one.

The values are those of state S3, which stands for the polymorph.

### The bands

The cell, in Å, is the one relaxed in r²SCAN+rVV10, with 36 atoms. Tensors below are in its Cartesian frame, directions in square brackets are the nearest short multiples of its vectors, within 8°, and k-points are fractions of its reciprocal vectors.

```
    6.3079     0.0086    -0.0012
    0.0330     9.2991    -0.0216
    0.0244     1.6311    15.7424
```

The density was found in r²SCAN without spin–orbit coupling, in VASP, with plane waves to 500 eV on a 4×3×2 mesh. rVV10, which serves the forces, is left out.

VASP printed these iterations, with the energy, its change and the residuals:

```
       N       E                     dE             d eps       ncg     rms          rms(c)
DAV:   1    -0.406510191920E+03   -0.40651E+03   -0.10491E+01  7248   0.147E+01    0.360E+01
DAV:   2    -0.406325799832E+03    0.18439E+00   -0.90899E-01  7936   0.590E+00    0.169E+01
DAV:   3    -0.406355225186E+03   -0.29425E-01   -0.28109E-01  7744   0.336E+00    0.385E+00
DAV:   4    -0.406274891228E+03    0.80334E-01   -0.11782E-01  7592   0.189E+00    0.292E+00
DAV:   5    -0.406278601193E+03   -0.37100E-02   -0.25566E-02  7536   0.808E-01    0.198E+00
DAV:   6    -0.406279664234E+03   -0.10630E-02   -0.49347E-03  7792   0.274E-01    0.523E-01
DAV:   7    -0.406279534629E+03    0.12961E-03   -0.12853E-03  7616   0.206E-01    0.718E-01
DAV:   8    -0.406279384256E+03    0.15037E-03   -0.43792E-04  6360   0.101E-01    0.240E-01
DAV:   9    -0.406279368327E+03    0.15929E-04   -0.13886E-04  3680   0.532E-02    0.791E-02
DAV:  10    -0.406279361277E+03    0.70491E-05   -0.91495E-05  3112   0.582E-02    0.571E-02
DAV:  11    -0.406279368221E+03   -0.69437E-05   -0.79201E-05  3008   0.471E-02    0.642E-02
DAV:  12    -0.406279370159E+03   -0.19378E-05   -0.45034E-05  3024   0.554E-02
   1 F= -.40627937E+03 E0= -.40627937E+03  d E =-.293090E-50
```

Transport needs the bands' slopes within a few kT of each edge, which a uniform mesh smooths over where a valley is narrow. So the levels were found on an 8×6×4 mesh. No band bends sharply enough near an edge to need a finer spacing there. The mesh has 100 distinct k-points. 14 valence and 15 conduction bands come within 1.2 eV of the edges, and BoltzTraP2 fitted each by a Fourier series that reaches 116 Å in real space. The density, the levels and the fit took 4076 s on 16 CPUs (AMD EPYC).

These are the levels in eV that VASP returned at those k-points, beginning with the nearest to either edge. V1 is the highest valence level and C1 the lowest conduction level.

| k | V3 | V2 | V1 | C1 | C2 | C3 |
| --- | --- | --- | --- | --- | --- | --- |
| (0.5, 0.5, 0.5) | 1.3419 | 1.3914 | 1.5084 | 3.0282 | 3.1602 | 3.1750 |
| (0.5, 0, 0) | 1.3560 | 1.4263 | 1.5268 | 3.0583 | 3.1318 | 3.1919 |
| (0.5, 0.167, 0) | 1.3481 | 1.4200 | 1.5251 | 3.0517 | 3.1456 | 3.1950 |
| (0.5, 0.5, 0.25) | 1.3416 | 1.3921 | 1.5136 | 3.0331 | 3.1529 | 3.1847 |
| (0.5, 0.333, 0) | 1.3403 | 1.4035 | 1.5210 | 3.0423 | 3.1519 | 3.2027 |
| (0.375, −0.167, 0) | 1.3104 | 1.4173 | 1.5206 | 3.0524 | 3.1771 | 3.2169 |
| (0.5, 0, 0.25) | 1.3562 | 1.4264 | 1.5204 | 3.0582 | 3.1284 | 3.1981 |
| (0.375, 0, 0) | 1.3290 | 1.4084 | 1.5198 | 3.0581 | 3.1628 | 3.2082 |
| (0.5, 0.167, −0.25) | 1.3482 | 1.4200 | 1.5193 | 3.0519 | 3.1396 | 3.1964 |
| (0.5, 0.333, 0.5) | 1.3406 | 1.4028 | 1.5101 | 3.0362 | 3.1472 | 3.1853 |
| (0.5, 0.167, 0.25) | 1.3482 | 1.4201 | 1.5188 | 3.0514 | 3.1354 | 3.1998 |
| (0.5, 0.5, 0) | 1.3413 | 1.3927 | 1.5188 | 3.0383 | 3.1460 | 3.2019 |
| (0.375, 0.5, 0.5) | 1.3096 | 1.3850 | 1.5020 | 3.0373 | 3.1779 | 3.1908 |
| (0.375, −0.333, 0) | 1.3002 | 1.4038 | 1.5176 | 3.0459 | 3.1712 | 3.2275 |
| (0.375, 0.167, 0) | 1.3351 | 1.3867 | 1.5170 | 3.0550 | 3.1656 | 3.1995 |
| (0.375, −0.167, 0.25) | 1.3109 | 1.4171 | 1.5167 | 3.0529 | 3.1711 | 3.2138 |
| (0.5, 0.333, −0.25) | 1.3403 | 1.4034 | 1.5158 | 3.0385 | 3.1614 | 3.1839 |
| (0.375, 0.5, 0.25) | 1.3074 | 1.3860 | 1.5096 | 3.0395 | 3.1737 | 3.2009 |
| (0.5, 0.333, 0.25) | 1.3406 | 1.4029 | 1.5154 | 3.0401 | 3.1405 | 3.1995 |
| (0.375, 0, 0.25) | 1.3289 | 1.4078 | 1.5147 | 3.0581 | 3.1571 | 3.2111 |
| (0.375, −0.333, 0.25) | 1.3011 | 1.4040 | 1.5142 | 3.0439 | 3.1780 | 3.2067 |
| (0.375, 0.5, −0.25) | 1.3094 | 1.3846 | 1.5060 | 3.0409 | 3.1725 | 3.2070 |
| (0.5, 0, 0.5) | 1.3563 | 1.4265 | 1.5138 | 3.0583 | 3.1252 | 3.2070 |
| (0.375, 0.333, 0) | 1.3226 | 1.3781 | 1.5137 | 3.0466 | 3.1816 | 3.2011 |
| (0.375, 0.5, 0) | 1.3073 | 1.3856 | 1.5135 | 3.0430 | 3.1703 | 3.2195 |
| (0.375, −0.167, −0.25) | 1.3133 | 1.4170 | 1.5135 | 3.0524 | 3.1670 | 3.2157 |
| (0.5, 0.167, 0.5) | 1.3483 | 1.4201 | 1.5128 | 3.0515 | 3.1310 | 3.2016 |
| (0.375, 0.333, 0.5) | 1.3245 | 1.3769 | 1.5006 | 3.0425 | 3.1671 | 3.1923 |
| (0.375, −0.333, 0.5) | 1.3039 | 1.4029 | 1.5072 | 3.0426 | 3.1688 | 3.2071 |
| (0.375, 0, −0.25) | 1.3311 | 1.4088 | 1.5118 | 3.0577 | 3.1623 | 3.2019 |
| (0.375, 0.333, 0.25) | 1.3226 | 1.3777 | 1.5088 | 3.0433 | 3.1660 | 3.2028 |
| (0.375, 0.167, 0.25) | 1.3352 | 1.3856 | 1.5115 | 3.0527 | 3.1579 | 3.2010 |
| (0.375, −0.333, −0.25) | 1.3028 | 1.4029 | 1.5107 | 3.0448 | 3.1637 | 3.2219 |
| (0.375, −0.167, 0.5) | 1.3141 | 1.4166 | 1.5095 | 3.0528 | 3.1625 | 3.2169 |
| (0.375, 0.333, −0.25) | 1.3243 | 1.3773 | 1.5056 | 3.0459 | 3.1799 | 3.1984 |
| (0.375, 0.167, −0.25) | 1.3366 | 1.3866 | 1.5086 | 3.0554 | 3.1605 | 3.2031 |
| (0, 0, 0.5) | 1.3255 | 1.4045 | 1.4343 | 3.0483 | 3.1646 | 3.2077 |
| (0.375, 0, 0.5) | 1.3311 | 1.4080 | 1.5065 | 3.0579 | 3.1560 | 3.2149 |
| (0.25, 0.333, 0.25) | 1.2613 | 1.3746 | 1.4899 | 3.0496 | 3.1878 | 3.2057 |
| (0.25, 0.333, 0.5) | 1.2646 | 1.3727 | 1.4807 | 3.0507 | 3.1925 | 3.2035 |
| (0.125, 0.167, 0.25) | 1.2936 | 1.3917 | 1.4642 | 3.0508 | 3.1813 | 3.2229 |
| (0.25, 0.5, 0.25) | 1.2686 | 1.3880 | 1.4913 | 3.0509 | 3.1915 | 3.2118 |
| (0.25, 0.5, 0.5) | 1.2736 | 1.3849 | 1.4837 | 3.0515 | 3.1939 | 3.2045 |
| (0, 0.167, 0.25) | 1.3205 | 1.4158 | 1.4448 | 3.0519 | 3.1752 | 3.2072 |
| (0.125, 0, 0.5) | 1.3155 | 1.3905 | 1.4522 | 3.0520 | 3.1769 | 3.2188 |
| (0.125, 0.167, 0.5) | 1.2985 | 1.3912 | 1.4541 | 3.0521 | 3.1777 | 3.2217 |
| (0.375, 0.167, 0.5) | 1.3369 | 1.3855 | 1.5029 | 3.0532 | 3.1540 | 3.2029 |
| (0, 0, 0.25) | 1.3211 | 1.4031 | 1.4440 | 3.0523 | 3.1725 | 3.2009 |
| (0.25, 0.167, 0.25) | 1.2766 | 1.3714 | 1.4905 | 3.0523 | 3.1881 | 3.2149 |
| (0.25, 0.333, 0) | 1.2586 | 1.3742 | 1.4951 | 3.0526 | 3.1889 | 3.2247 |
| (0.25, 0.5, 0) | 1.2651 | 1.3866 | 1.4956 | 3.0526 | 3.1973 | 3.2322 |
| (0, 0.167, 0.5) | 1.3263 | 1.4125 | 1.4388 | 3.0531 | 3.1599 | 3.2127 |
| (0.25, 0.167, 0.5) | 1.2813 | 1.3706 | 1.4803 | 3.0532 | 3.1937 | 3.2082 |
| (0.25, 0.5, −0.25) | 1.2694 | 1.3838 | 1.4882 | 3.0533 | 3.2001 | 3.2162 |
| (0.125, 0, 0.25) | 1.3084 | 1.3911 | 1.4630 | 3.0535 | 3.1768 | 3.2177 |
| (0.125, 0.167, 0) | 1.2924 | 1.3928 | 1.4690 | 3.0538 | 3.1956 | 3.2222 |
| (0.25, 0.333, −0.25) | 1.2611 | 1.3725 | 1.4860 | 3.0538 | 3.1951 | 3.2234 |
| (0.25, −0.333, 0.5) | 1.2933 | 1.3970 | 1.4873 | 3.0539 | 3.1998 | 3.2144 |
| (0.25, −0.333, −0.25) | 1.2893 | 1.3967 | 1.4907 | 3.0540 | 3.2066 | 3.2194 |
| (0, 0.167, 0) | 1.3176 | 1.4158 | 1.4528 | 3.0543 | 3.1890 | 3.2002 |
| (0, 0.333, −0.25) | 1.3194 | 1.4210 | 1.4616 | 3.0543 | 3.1670 | 3.2063 |
| (0.25, −0.333, 0) | 1.2829 | 1.3998 | 1.4973 | 3.0543 | 3.2036 | 3.2277 |
| (0.25, −0.333, 0.25) | 1.2863 | 1.4006 | 1.4939 | 3.0543 | 3.1956 | 3.2241 |
| (0.125, 0.333, 0) | 1.2838 | 1.4078 | 1.4716 | 3.0546 | 3.1837 | 3.2047 |
| (0.125, 0.333, 0.25) | 1.2853 | 1.4069 | 1.4669 | 3.0546 | 3.1809 | 3.1896 |
| (0.125, 0.333, −0.25) | 1.2864 | 1.4035 | 1.4649 | 3.0546 | 3.1909 | 3.2095 |
| (0.125, 0.333, 0.5) | 1.2886 | 1.4017 | 1.4605 | 3.0547 | 3.1767 | 3.2046 |
| (0.125, 0.167, −0.25) | 1.2967 | 1.3926 | 1.4591 | 3.0551 | 3.1949 | 3.2202 |
| (0, 0.333, 0) | 1.3157 | 1.4306 | 1.4618 | 3.0553 | 3.1758 | 3.2011 |
| (0.25, 0.167, 0) | 1.2734 | 1.3718 | 1.4958 | 3.0553 | 3.1914 | 3.2291 |
| (0.125, 0, −0.25) | 1.3133 | 1.3917 | 1.4572 | 3.0554 | 3.1990 | 3.2162 |
| (0, 0.167, −0.25) | 1.3229 | 1.4134 | 1.4464 | 3.0557 | 3.1652 | 3.2144 |
| (0, 0.5, 0.5) | 1.3184 | 1.4123 | 1.4719 | 3.0557 | 3.1612 | 3.1929 |
| (0.25, −0.167, −0.25) | 1.3010 | 1.4012 | 1.4901 | 3.0559 | 3.2155 | 3.2305 |
| (0.25, 0.167, −0.25) | 1.2775 | 1.3711 | 1.4858 | 3.0560 | 3.1966 | 3.2267 |
| (0.25, 0, 0.5) | 1.3024 | 1.3860 | 1.4822 | 3.0562 | 3.1999 | 3.2172 |
| (0.25, −0.167, 0.5) | 1.3039 | 1.4008 | 1.4864 | 3.0562 | 3.2045 | 3.2188 |
| (0, 0, 0) | 1.3169 | 1.4024 | 1.4527 | 3.0563 | 3.1833 | 3.1948 |
| (0.25, 0, 0.25) | 1.2954 | 1.3880 | 1.4916 | 3.0563 | 3.1948 | 3.2250 |
| (0.125, −0.167, −0.25) | 1.3199 | 1.4062 | 1.4586 | 3.0564 | 3.1960 | 3.2244 |
| (0.25, −0.167, 0) | 1.2937 | 1.4039 | 1.4976 | 3.0566 | 3.2175 | 3.2257 |
| (0.125, 0.5, 0.5) | 1.2994 | 1.4080 | 1.4673 | 3.0568 | 3.1784 | 3.1976 |
| (0.125, −0.167, 0.5) | 1.3236 | 1.4038 | 1.4548 | 3.0568 | 3.1736 | 3.2247 |
| (0.25, −0.167, 0.25) | 1.2961 | 1.4041 | 1.4939 | 3.0569 | 3.2004 | 3.2215 |
| (0.125, 0.5, 0.25) | 1.2949 | 1.4163 | 1.4706 | 3.0570 | 3.1757 | 3.1900 |
| (0.125, 0, 0) | 1.3068 | 1.3920 | 1.4678 | 3.0571 | 3.1995 | 3.2152 |
| (0, 0.333, 0.5) | 1.3232 | 1.4139 | 1.4596 | 3.0573 | 3.1563 | 3.2042 |
| (0, 0.5, 0.25) | 1.3153 | 1.4228 | 1.4717 | 3.0575 | 3.1602 | 3.1893 |
| (0.25, 0, −0.25) | 1.2997 | 1.3861 | 1.4872 | 3.0575 | 3.2130 | 3.2243 |
| (0.125, −0.167, 0) | 1.3122 | 1.4090 | 1.4670 | 3.0577 | 3.1994 | 3.2215 |
| (0.25, 0, 0) | 1.2931 | 1.3879 | 1.4966 | 3.0577 | 3.2084 | 3.2377 |
| (0.125, −0.333, 0.25) | 1.3112 | 1.4173 | 1.4673 | 3.0579 | 3.1757 | 3.2164 |
| (0.125, −0.333, 0) | 1.3083 | 1.4200 | 1.4700 | 3.0582 | 3.1928 | 3.2201 |
| (0.125, −0.167, 0.25) | 1.3152 | 1.4078 | 1.4628 | 3.0582 | 3.1728 | 3.2244 |
| (0, 0.333, 0.25) | 1.3187 | 1.4251 | 1.4591 | 3.0583 | 3.1652 | 3.1933 |
| (0.125, 0.5, −0.25) | 1.2972 | 1.4111 | 1.4701 | 3.0586 | 3.1855 | 3.2040 |
| (0.125, 0.5, 0) | 1.2935 | 1.4181 | 1.4740 | 3.0588 | 3.1760 | 3.2070 |
| (0.125, −0.333, 0.5) | 1.3182 | 1.4100 | 1.4632 | 3.0594 | 3.1739 | 3.2164 |
| (0, 0.5, 0) | 1.3129 | 1.4321 | 1.4714 | 3.0596 | 3.1536 | 3.2018 |
| (0.125, −0.333, −0.25) | 1.3145 | 1.4142 | 1.4653 | 3.0598 | 3.1893 | 3.2179 |

BoltzTraP2 returned 1.5268 eV for the valence band's top and 3.0283 eV for the conduction band's bottom. Their difference is a gap of 1.501 eV, against 1.504 eV in the run that relaxed the cell, which had rVV10 and other settings. The gap is left as it is, with no hybrid's correction.

A series can swing between its points, so 40 further k-points beside the edges were calculated and kept out of the fit:

| k | V1 calculated | V1 fitted | C1 calculated | C1 fitted |
| --- | --- | --- | --- | --- |
| (0.379, 0.488, 0.489) | 1.5023 | 1.5022 | 3.0369 | 3.0368 |
| (0.355, 0.491, −0.472) | 1.4993 | 1.4995 | 3.0399 | 3.0398 |
| (0.363, −0.468, 0.429) | 1.5029 | 1.5030 | 3.0390 | 3.0390 |
| (0.324, −0.441, −0.443) | 1.4972 | 1.4975 | 3.0446 | 3.0446 |
| (0.379, −0.178, −0.011) | 1.5208 | 1.5208 | 3.0517 | 3.0518 |
| (0.355, −0.175, 0.028) | 1.5184 | 1.5184 | 3.0527 | 3.0527 |
| (0.363, −0.135, −0.071) | 1.5181 | 1.5180 | 3.0539 | 3.0540 |
| (0.324, −0.108, 0.057) | 1.5133 | 1.5133 | 3.0560 | 3.0560 |
| (−0.496, −0.012, −0.011) | 1.5268 | 1.5268 | 3.0583 | 3.0583 |
| (0.48, −0.009, 0.028) | 1.5266 | 1.5266 | 3.0583 | 3.0582 |
| (0.488, 0.032, −0.071) | 1.5260 | 1.5260 | 3.0582 | 3.0580 |
| (0.449, 0.059, 0.057) | 1.5250 | 1.5249 | 3.0578 | 3.0576 |
| (−0.496, −0.012, 0.239) | 1.5208 | 1.5208 | 3.0583 | 3.0582 |
| (0.48, −0.009, 0.278) | 1.5195 | 1.5194 | 3.0584 | 3.0582 |
| (0.488, 0.032, 0.179) | 1.5231 | 1.5231 | 3.0578 | 3.0579 |
| (0.449, 0.059, 0.307) | 1.5171 | 1.5169 | 3.0574 | 3.0574 |
| (−0.496, 0.155, −0.011) | 1.5254 | 1.5254 | 3.0524 | 3.0524 |
| (0.48, 0.158, 0.028) | 1.5247 | 1.5247 | 3.0527 | 3.0526 |
| (0.488, 0.199, −0.071) | 1.5236 | 1.5236 | 3.0500 | 3.0501 |
| (0.449, 0.226, 0.057) | 1.5217 | 1.5216 | 3.0493 | 3.0493 |
| (−0.496, 0.322, −0.011) | 1.5214 | 1.5214 | 3.0427 | 3.0428 |
| (0.48, 0.325, 0.028) | 1.5207 | 1.5206 | 3.0430 | 3.0430 |
| (0.488, 0.365, −0.071) | 1.5196 | 1.5195 | 3.0404 | 3.0404 |
| (0.449, 0.392, 0.057) | 1.5183 | 1.5181 | 3.0408 | 3.0406 |
| (−0.496, 0.322, 0.489) | 1.5104 | 1.5104 | 3.0373 | 3.0373 |
| (0.48, 0.325, −0.472) | 1.5096 | 1.5095 | 3.0371 | 3.0372 |
| (0.488, 0.365, 0.429) | 1.5098 | 1.5097 | 3.0343 | 3.0344 |
| (0.449, 0.392, −0.443) | 1.5072 | 1.5071 | 3.0335 | 3.0337 |
| (−0.496, 0.322, −0.261) | 1.5158 | 1.5158 | 3.0391 | 3.0391 |
| (0.48, 0.325, −0.222) | 1.5160 | 1.5160 | 3.0400 | 3.0401 |
| (0.488, 0.365, −0.321) | 1.5123 | 1.5123 | 3.0353 | 3.0353 |
| (0.449, 0.392, −0.193) | 1.5140 | 1.5139 | 3.0383 | 3.0384 |
| (−0.496, 0.488, 0.239) | 1.5139 | 1.5139 | 3.0336 | 3.0336 |
| (0.48, 0.491, 0.278) | 1.5129 | 1.5128 | 3.0324 | 3.0324 |
| (0.488, −0.468, 0.179) | 1.5162 | 1.5162 | 3.0353 | 3.0353 |
| (0.449, −0.441, 0.307) | 1.5126 | 1.5125 | 3.0331 | 3.0333 |
| (−0.496, 0.488, 0.489) | 1.5084 | 1.5084 | 3.0282 | 3.0283 |
| (0.48, 0.491, −0.472) | 1.5082 | 1.5082 | 3.0285 | 3.0286 |
| (0.488, −0.468, 0.429) | 1.5091 | 1.5091 | 3.0289 | 3.0290 |
| (0.449, −0.441, −0.443) | 1.5082 | 1.5082 | 3.0314 | 3.0316 |

Over all the bands, weighted by how near each level is to its edge, the root mean square miss is 0.7 meV. The series doesn't overshoot the calculated edges.

### Valleys and band edges

A valley is a minimum of a band's distance from the gap. Minima with a barrier of under 15 meV between them count as one valley, which is placed at a point of symmetry if it holds one, and its depth is that of its lowest point. These lie within 0.3 eV of their edge. Copies are those that symmetry makes, less any that are joined in that way, and more copies or bands hold more carriers at the same energy.

| Carriers | k | Depth (eV) | Copies | Bands |
| --- | --- | --- | --- | --- |
| holes | (0.5, 0, 0) | 0.000 | 1 | 1 |
| holes | (0, 0.5, 0) | 0.095 | 1 | 1 |
| holes | (0.5, 0, 0.5) | 0.100 | 1 | 1 |
| holes | (0.5, 0, 0.5) | 0.170 | 1 | 1 |
| holes | (0, 0, 0.5) | 0.198 | 1 | 1 |
| holes | (0, 0, 0) | 0.255 | 1 | 1 |
| electrons | (0.5, 0.5, 0.5) | 0.000 | 1 | 1 |
| electrons | (0.5, 0, 0.5) | 0.097 | 1 | 1 |
| electrons | (0, 0.5, 0) | 0.125 | 1 | 1 |
| electrons | (0.5, 0.5, 0.5) | 0.147 | 1 | 1 |
| electrons | (0, 0.5, 0.5) | 0.153 | 1 | 1 |
| electrons | (0, 0.5, 0) | 0.190 | 1 | 1 |
| electrons | (0.5, 0.5, 0.5) | 0.196 | 1 | 1 |
| electrons | (0.5, 0, 0.5) | 0.205 | 1 | 1 |
| electrons | (−0.033, −0.25, 0.25) | 0.221 | 2 | 1 |
| electrons | (0.5, 0.5, 0.5) | 0.250 | 1 | 1 |

The highest valence band is 0.09 eV wide among the calculated points, and the lowest conduction band 0.03 eV.

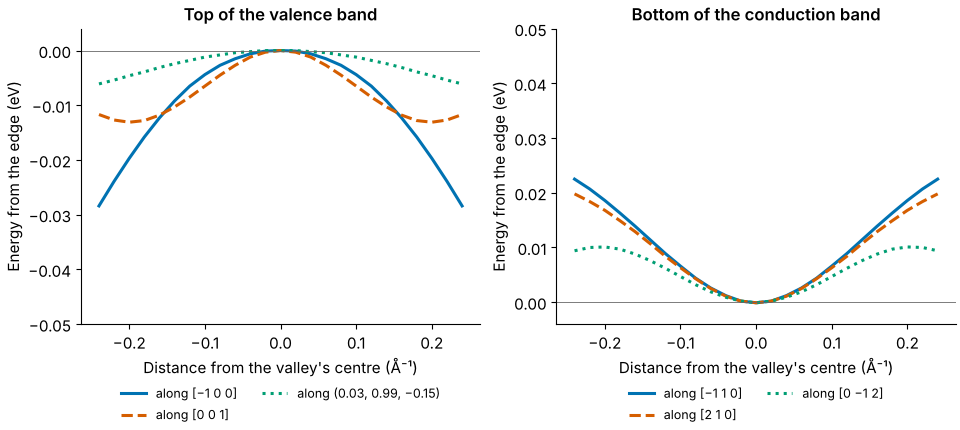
The interpolated bands of Nb5Ag3Cl28 (S3) near each edge, in r²SCAN, along the three principal axes of that side's conductivity. Thick lines are the band at the edge, and thin ones any of the next three that come into view. The two panels have their own scales.

The band at the holes' edge, in eV from that edge, through k = (0.5, 0, 0):

| Distance (Å⁻¹) | Along [−1 0 0] | Along [0 0 1] | Along (0.03, 0.99, −0.15) |
| --- | --- | --- | --- |
| −0.24 | −0.0284 | −0.0117 | −0.0061 |
| −0.22 | −0.0239 | −0.0127 | −0.0054 |
| −0.20 | −0.0197 | −0.0131 | −0.0046 |
| −0.18 | −0.0158 | −0.0128 | −0.0039 |
| −0.16 | −0.0123 | −0.0118 | −0.0031 |
| −0.14 | −0.0092 | −0.0103 | −0.0024 |
| −0.12 | −0.0065 | −0.0085 | −0.0018 |
| −0.10 | −0.0044 | −0.0065 | −0.0012 |
| −0.08 | −0.0027 | −0.0045 | −0.0008 |
| −0.06 | −0.0015 | −0.0027 | −0.0004 |
| −0.04 | −0.0006 | −0.0012 | −0.0002 |
| −0.02 | −0.0001 | −0.0003 | 0.0000 |
| 0.00 | 0.0000 | 0.0000 | 0.0000 |
| 0.02 | −0.0001 | −0.0003 | 0.0000 |
| 0.04 | −0.0006 | −0.0012 | −0.0002 |
| 0.06 | −0.0015 | −0.0027 | −0.0004 |
| 0.08 | −0.0027 | −0.0045 | −0.0008 |
| 0.10 | −0.0044 | −0.0065 | −0.0012 |
| 0.12 | −0.0065 | −0.0085 | −0.0018 |
| 0.14 | −0.0092 | −0.0103 | −0.0024 |
| 0.16 | −0.0123 | −0.0118 | −0.0031 |
| 0.18 | −0.0158 | −0.0128 | −0.0039 |
| 0.20 | −0.0197 | −0.0131 | −0.0046 |
| 0.22 | −0.0239 | −0.0127 | −0.0054 |
| 0.24 | −0.0284 | −0.0117 | −0.0061 |

Its rise is its mean move away from the gap at ±0.04 Å⁻¹, and a parabola has m/mₑ = 3.81 eV Å² × k² over that rise. These masses are the fitted series' at this one point, and the next section's average over all the warm carriers. A rise that is smaller than the fit's miss of 0.7 meV gives only a rough one.

| Along | Rise (meV) | Mass (mₑ) |
| --- | --- | --- |
| [−1 0 0] | 0.60 | 10 |
| [0 0 1] | 1.20 | 5.1 |
| (0.03, 0.99, −0.15) | 0.20 | flat |

The band at the electrons' edge, in eV from that edge, through k = (0.5, 0.5, 0.5):

| Distance (Å⁻¹) | Along [−1 1 0] | Along [2 1 0] | Along [0 −1 2] |
| --- | --- | --- | --- |
| −0.24 | 0.0225 | 0.0198 | 0.0094 |
| −0.22 | 0.0207 | 0.0184 | 0.0100 |
| −0.20 | 0.0186 | 0.0168 | 0.0101 |
| −0.18 | 0.0163 | 0.0149 | 0.0097 |
| −0.16 | 0.0139 | 0.0129 | 0.0088 |
| −0.14 | 0.0114 | 0.0107 | 0.0076 |
| −0.12 | 0.0089 | 0.0084 | 0.0062 |
| −0.10 | 0.0066 | 0.0063 | 0.0047 |
| −0.08 | 0.0044 | 0.0043 | 0.0032 |
| −0.06 | 0.0026 | 0.0025 | 0.0019 |
| −0.04 | 0.0012 | 0.0011 | 0.0009 |
| −0.02 | 0.0002 | 0.0002 | 0.0002 |
| 0.00 | −0.0001 | −0.0001 | −0.0001 |
| 0.02 | 0.0002 | 0.0002 | 0.0002 |
| 0.04 | 0.0012 | 0.0011 | 0.0009 |
| 0.06 | 0.0026 | 0.0025 | 0.0019 |
| 0.08 | 0.0044 | 0.0043 | 0.0032 |
| 0.10 | 0.0066 | 0.0063 | 0.0047 |
| 0.12 | 0.0089 | 0.0084 | 0.0062 |
| 0.14 | 0.0114 | 0.0107 | 0.0076 |
| 0.16 | 0.0139 | 0.0129 | 0.0088 |
| 0.18 | 0.0163 | 0.0149 | 0.0097 |
| 0.20 | 0.0186 | 0.0168 | 0.0101 |
| 0.22 | 0.0207 | 0.0184 | 0.0100 |
| 0.24 | 0.0225 | 0.0198 | 0.0094 |

Its rises and masses are found in the same way.

| Along | Rise (meV) | Mass (mₑ) |
| --- | --- | --- |
| [−1 1 0] | 1.30 | 4.7 |
| [2 1 0] | 1.20 | 5.1 |
| [0 −1 2] | 1.00 | 6.1 |

### Effective masses

The mass that counts for conduction averages over every valley and band that the carriers occupy. With one time τ between collisions, σ = ne²τ/m, so the calculated σ/τ and n give the tensor 1/m without any knowledge of τ.

For holes at 300 K, BoltzTraP2 returned these densities and conductivities, with σ/τ in 10¹⁶ S/(m s):

| Fermi level into the band (eV) | Holes per cm³ | xx | xy | xz | yy | yz | zz |
| --- | --- | --- | --- | --- | --- | --- | --- |
| −0.280 | 1.40×10¹⁶ | 0.0033 | −0.0001 | 0.0001 | 0.0002 | 0.0001 | 0.0009 |
| −0.260 | 3.04×10¹⁶ | 0.0072 | −0.0002 | 0.0001 | 0.0005 | 0.0002 | 0.0020 |
| −0.240 | 6.59×10¹⁶ | 0.0156 | −0.0004 | 0.0003 | 0.0012 | 0.0005 | 0.0044 |
| −0.220 | 1.43×10¹⁷ | 0.0339 | −0.0009 | 0.0006 | 0.0025 | 0.0010 | 0.0095 |
| −0.200 | 3.10×10¹⁷ | 0.0735 | −0.0021 | 0.0013 | 0.0055 | 0.0022 | 0.0205 |
| −0.180 | 6.71×10¹⁷ | 0.1592 | −0.0045 | 0.0028 | 0.0119 | 0.0049 | 0.0445 |
| −0.160 | 1.45×10¹⁸ | 0.3448 | −0.0097 | 0.0060 | 0.0257 | 0.0105 | 0.0963 |
| −0.140 | 3.15×10¹⁸ | 0.7463 | −0.0209 | 0.0130 | 0.0557 | 0.0227 | 0.2083 |
| −0.120 | 6.80×10¹⁸ | 1.6122 | −0.0452 | 0.0279 | 0.1204 | 0.0490 | 0.4493 |
| −0.100 | 1.47×10¹⁹ | 3.4693 | −0.0972 | 0.0595 | 0.2592 | 0.1052 | 0.9635 |
| −0.080 | 3.14×10¹⁹ | 7.4037 | −0.2074 | 0.1246 | 0.5545 | 0.2228 | 2.0409 |
| −0.060 | 6.64×10¹⁹ | 15.5265 | −0.4351 | 0.2507 | 1.1691 | 0.4604 | 4.2144 |

Between those rows, the 1.0×10¹⁷ holes per cm³ of a net doping of 10¹⁷ have this σ/τ, in the same unit:

```
    0.023730    -0.000665     0.000414
   -0.000665     0.001770     0.000724
    0.000414     0.000724     0.006633
```

Dividing by ne²/mₑ = 0.2818, also in that unit, gives 1/m in 1/mₑ:

```
    0.08421    -0.00236     0.00147
   -0.00236     0.00628     0.00257
    0.00147     0.00257     0.02354
```

Its principal masses are 12 along [1 0 0], over 30 along [0 0 1] and over 30 along (0.03, 0.99, −0.15). The conductivity mass of grains side by side is their harmonic mean, 26.3 mₑ. The Fermi level lies 0.229 eV from the edge, inside the gap, where one parabolic band of free electrons would hold 3.54×10¹⁵ per cm³. The density-of-states mass is therefore (1.00×10¹⁷/3.54×10¹⁵)^(2/3) = 9.28 mₑ.

With four different tenths of the k-points left out of the fit, though never the two at the edges, the conductivity mass is 26.44, 26.37, 26.34 and 26.36. Its largest change, 0.13 mₑ, is taken as the error from the sampling.

For electrons at 300 K, BoltzTraP2 returned these densities and conductivities, with σ/τ in 10¹⁶ S/(m s):

| Fermi level into the band (eV) | Electrons per cm³ | xx | xy | xz | yy | yz | zz |
| --- | --- | --- | --- | --- | --- | --- | --- |
| −0.291 | 1.13×10¹⁶ | 0.0004 | 0.0000 | 0.0000 | 0.0004 | 0.0000 | 0.0001 |
| −0.271 | 2.45×10¹⁶ | 0.0008 | −0.0001 | 0.0000 | 0.0009 | 0.0001 | 0.0002 |
| −0.251 | 5.32×10¹⁶ | 0.0018 | −0.0001 | 0.0000 | 0.0019 | 0.0001 | 0.0005 |
| −0.231 | 1.15×10¹⁷ | 0.0040 | −0.0003 | −0.0001 | 0.0042 | 0.0003 | 0.0011 |
| −0.211 | 2.50×10¹⁷ | 0.0086 | −0.0005 | −0.0001 | 0.0091 | 0.0006 | 0.0023 |
| −0.191 | 5.42×10¹⁷ | 0.0187 | −0.0012 | −0.0003 | 0.0197 | 0.0014 | 0.0050 |
| −0.171 | 1.17×10¹⁸ | 0.0405 | −0.0026 | −0.0006 | 0.0428 | 0.0030 | 0.0108 |
| −0.151 | 2.54×10¹⁸ | 0.0877 | −0.0056 | −0.0014 | 0.0926 | 0.0065 | 0.0235 |
| −0.131 | 5.50×10¹⁸ | 0.1897 | −0.0120 | −0.0029 | 0.2001 | 0.0141 | 0.0507 |
| −0.111 | 1.19×10¹⁹ | 0.4087 | −0.0259 | −0.0062 | 0.4307 | 0.0304 | 0.1092 |
| −0.091 | 2.56×10¹⁹ | 0.8747 | −0.0554 | −0.0132 | 0.9197 | 0.0651 | 0.2333 |
| −0.071 | 5.47×10¹⁹ | 1.8456 | −0.1169 | −0.0268 | 1.9313 | 0.1376 | 0.4905 |

Between those rows, the 1.0×10¹⁷ electrons per cm³ of a net doping of 10¹⁷ have this σ/τ, in the same unit:

```
    0.003455    -0.000219    -0.000053
   -0.000219     0.003647     0.000257
   -0.000053     0.000257     0.000924
```

Dividing by ne²/mₑ = 0.2818, also in that unit, gives 1/m in 1/mₑ:

```
    0.01226    -0.00078    -0.00019
   -0.00078     0.01294     0.00091
   -0.00019     0.00091     0.00328
```

Its principal masses are over 30 along [−1 1 0], over 30 along [2 1 0] and over 30 along [0 −1 2]. The conductivity mass of grains side by side is their harmonic mean, 105 mₑ, which says only that the band is flat and its carriers are localised. The Fermi level lies 0.235 eV from the edge, inside the gap, where one parabolic band of free electrons would hold 2.81×10¹⁵ per cm³. The density-of-states mass is therefore (1.00×10¹⁷/2.81×10¹⁵)^(2/3) = 10.8 mₑ.

With four different tenths of the k-points left out of the fit, though never the two at the edges, the conductivity mass is 106.0, 106.6, 105.7 and 105.4. Its largest change, 1.3 mₑ, is taken as the error from the sampling. BoltzTraP2's four fits and sums, for both carriers, took 22 s on 4 CPUs (AMD EPYC).

Hotter carriers reach further from the edge, where a band is no longer a parabola and other valleys begin:

| Carriers | T (K) | Lightest | Middle | Heaviest | Conductivity mass | Density-of-states mass |
| --- | --- | --- | --- | --- | --- | --- |
| holes | 300 | 11.9 | over 30 | over 30 | 26.3 | 9.28 |
| holes | 600 | 18.6 | over 30 | over 30 | over 30 | 7.18 |
| holes | 900 | 24.5 | over 30 | over 30 | over 30 | 6.19 |
| electrons | 300 | over 30 | over 30 | over 30 | over 30 | 10.8 |
| electrons | 600 | over 30 | over 30 | over 30 | over 30 | 8.12 |
| electrons | 900 | over 30 | over 30 | over 30 | over 30 | 7.19 |

### The undoped crystal

A band holds carriers as N = 2(m kT/2πħ²)^(3/2) levels at its edge would, with m the density-of-states mass above. Heat then excites nᵢ = √(N_c N_v) exp(−E_g/2kT) of each kind. The gap is 1.501 eV, as these bands have it, with no hybrid's correction, which may make nᵢ too high, and is kept at its value for atoms at rest.

| T (K) | N_c (per cm³) | N_v (per cm³) | E_g/2kT | nᵢ (per cm³) | Fermi level above the valence top (eV) |
| --- | --- | --- | --- | --- | --- |
| 300 | 8.93×10²⁰ | 7.09×10²⁰ | 29.04 | 1.94×10⁸ | 0.748 |
| 600 | 1.64×10²¹ | 1.36×10²¹ | 14.52 | 7.40×10¹⁴ | 0.746 |
| 900 | 2.51×10²¹ | 2.01×10²¹ | 9.68 | 1.40×10¹⁷ | 0.742 |

### Limits

A mass's error bar is its largest change when a tenth of the k-points is left out of the fit. That covers the sampling alone, and not the functional or the model. Spin–orbit coupling is left out of S3, though heavy elements make up much of a band edge in the run that relaxed the cell, so that side's mass is uncertain. No Boltzmann mobility is given for holes. The holes' conductivity mass is over 3 electron masses, so they would go only about an atomic spacing between collisions, and band transport doesn't describe them. No Boltzmann mobility is given for electrons. The electrons' conductivity mass is over 3 electron masses, so they would go only about an atomic spacing between collisions, and band transport doesn't describe them. Whether the crystal can be doped is a question for its defects.

## Thermoelectric transport in Nb5Ag3Cl28 (S3)

The bands are VASP's, in r²SCAN, with a Hubbard U where the polymorph has one.

The values are those of state S3, which stands for the polymorph. The bands, and any rates of scattering, are those of the calculation of the carriers.

### From the bands alone

The Seebeck coefficient S is the mean entropy that a carrier takes with it, over its charge. It depends on how the time between collisions changes with energy, and not on its size, so with few carriers, all of one kind, the bands nearly settle it. Rigid bands are filled to each doping. Two simple models show how much it hangs on the scattering: one time for all carriers, and a rate in proportion to the density of states, as sound waves give. σ/τ is the conductivity for each second of that one time. A mean S is tr(σS)/tr σ, in which each direction counts by its conductivity, so off-diagonal terms can put it outside the three entries shown. The second model's rate can turn the sign of S, which is that model's doing and no prediction. Where heat excites about as many carriers as the doping gives, electrons and holes cancel in S, which then hangs on the gap and on the ratio of their times.

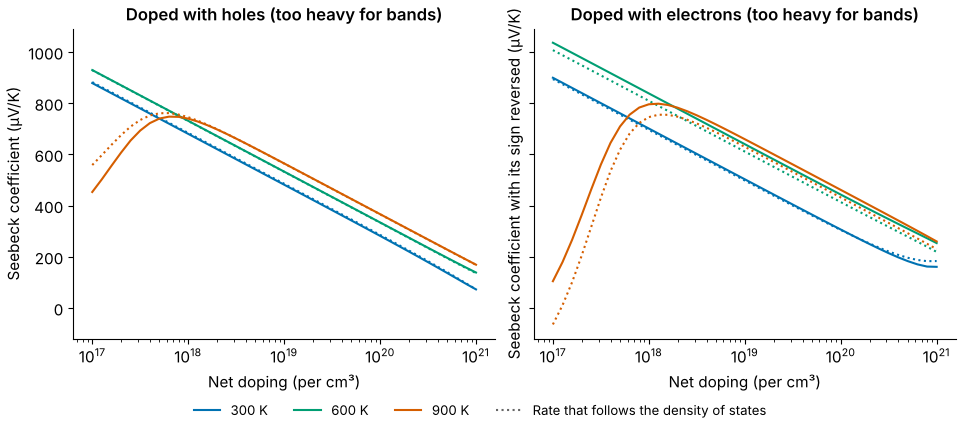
The Seebeck coefficient of Nb5Ag3Cl28 (S3) from its bands alone, for grains side by side. Solid lines give every carrier the same time between collisions, and dotted ones a rate of scattering in proportion to the density of states. Where the carriers are too heavy for bands, the values are only formal.

With holes, which are too heavy for band transport, so that these are formal values, BoltzTraP2's sums give the following, with S in μV/K:

| T (K) | Net doping per cm³ | Fermi level into the band (eV) | S xx | S yy | S zz | Mean S | Mean S in the second model | σ/τ (S/(m s)) |
| --- | --- | --- | --- | --- | --- | --- | --- | --- |
| 300 | 10¹⁷ | −0.229 | +882 | +961 | +842 | +879 | +882 | 1.07×10¹⁴ |
| 300 | 3×10¹⁷ | −0.201 | +788 | +867 | +748 | +784 | +788 | 3.21×10¹⁴ |
| 300 | 10¹⁸ | −0.170 | +684 | +763 | +644 | +680 | +684 | 1.07×10¹⁵ |
| 300 | 3×10¹⁸ | −0.141 | +589 | +669 | +549 | +586 | +589 | 3.21×10¹⁵ |
| 300 | 10¹⁹ | −0.110 | +485 | +565 | +445 | +482 | +485 | 1.07×10¹⁶ |
| 300 | 3×10¹⁹ | −0.081 | +390 | +471 | +350 | +387 | +391 | 3.18×10¹⁶ |
| 300 | 10²⁰ | −0.049 | +284 | +371 | +245 | +282 | +286 | 1.04×10¹⁷ |
| 300 | 3×10²⁰ | −0.016 | +184 | +284 | +146 | +184 | +188 | 2.91×10¹⁷ |
| 300 | 10²¹ | +0.030 | +64 | +193 | +29 | +73 | +73 | 7.32×10¹⁷ |
| 600 | 10¹⁷ | −0.492 | +927 | +1002 | +880 | +930 | +929 | 6.75×10¹³ |
| 600 | 3×10¹⁷ | −0.435 | +832 | +908 | +785 | +835 | +834 | 2.02×10¹⁴ |
| 600 | 10¹⁸ | −0.373 | +729 | +804 | +681 | +731 | +731 | 6.75×10¹⁴ |
| 600 | 3×10¹⁸ | −0.316 | +634 | +709 | +587 | +637 | +636 | 2.02×10¹⁵ |
| 600 | 10¹⁹ | −0.254 | +530 | +605 | +483 | +533 | +532 | 6.74×10¹⁵ |
| 600 | 3×10¹⁹ | −0.197 | +436 | +510 | +388 | +438 | +437 | 2.01×10¹⁶ |
| 600 | 10²⁰ | −0.133 | +332 | +406 | +283 | +334 | +334 | 6.60×10¹⁶ |
| 600 | 3×10²⁰ | −0.072 | +236 | +309 | +185 | +240 | +238 | 1.89×10¹⁷ |
| 600 | 10²¹ | +0.005 | +135 | +197 | +71 | +139 | +136 | 5.39×10¹⁷ |
| 900 | 10¹⁷ | −0.715 | +531 | +251 | +228 | +453 | +558 | 1.32×10¹⁴ |
| 900 | 3×10¹⁷ | −0.670 | +718 | +609 | +548 | +686 | +730 | 1.99×10¹⁴ |
| 900 | 10¹⁸ | −0.588 | +743 | +766 | +672 | +740 | +746 | 5.27×10¹⁴ |
| 900 | 3×10¹⁸ | −0.504 | +666 | +708 | +608 | +666 | +666 | 1.54×10¹⁵ |
| 900 | 10¹⁹ | −0.411 | +564 | +609 | +508 | +565 | +564 | 5.10×10¹⁵ |
| 900 | 3×10¹⁹ | −0.325 | +469 | +514 | +414 | +470 | +470 | 1.53×10¹⁶ |
| 900 | 10²⁰ | −0.231 | +366 | +410 | +309 | +367 | +366 | 5.03×10¹⁶ |
| 900 | 3×10²⁰ | −0.141 | +271 | +314 | +213 | +272 | +271 | 1.46×10¹⁷ |
| 900 | 10²¹ | −0.033 | +169 | +203 | +102 | +169 | +169 | 4.39×10¹⁷ |

With four different tenths of the k-points left out of the fit, the mean S at 300 K and 10¹⁹ holes per cm³ is +482.0, +481.5, +481.9 and +481.4.

With electrons, which are too heavy for band transport, so that these are formal values, BoltzTraP2's sums give the following, with S in μV/K:

| T (K) | Net doping per cm³ | Fermi level into the band (eV) | S xx | S yy | S zz | Mean S | Mean S in the second model | σ/τ (S/(m s)) |
| --- | --- | --- | --- | --- | --- | --- | --- | --- |
| 300 | 10¹⁷ | −0.235 | −932 | −864 | −918 | −900 | −894 | 2.68×10¹³ |
| 300 | 3×10¹⁷ | −0.207 | −837 | −769 | −823 | −805 | −800 | 8.03×10¹³ |
| 300 | 10¹⁸ | −0.176 | −733 | −665 | −720 | −701 | −696 | 2.67×10¹⁴ |
| 300 | 3×10¹⁸ | −0.147 | −639 | −571 | −625 | −607 | −601 | 8.01×10¹⁴ |
| 300 | 10¹⁹ | −0.116 | −535 | −467 | −522 | −503 | −498 | 2.66×10¹⁵ |
| 300 | 3×10¹⁹ | −0.087 | −442 | −372 | −428 | −409 | −405 | 7.90×10¹⁵ |
| 300 | 10²⁰ | −0.055 | −341 | −267 | −328 | −307 | −305 | 2.54×10¹⁶ |
| 300 | 3×10²⁰ | −0.024 | −258 | −169 | −247 | −218 | −224 | 6.87×10¹⁶ |
| 300 | 10²¹ | +0.019 | −217 | −66 | −215 | −161 | −183 | 1.70×10¹⁷ |
| 600 | 10¹⁷ | −0.502 | −1051 | −985 | −1077 | −1036 | −1007 | 2.79×10¹³ |
| 600 | 3×10¹⁷ | −0.445 | −957 | −891 | −983 | −942 | −913 | 8.37×10¹³ |
| 600 | 10¹⁸ | −0.383 | −853 | −787 | −879 | −838 | −809 | 2.79×10¹⁴ |
| 600 | 3×10¹⁸ | −0.326 | −758 | −693 | −784 | −744 | −715 | 8.37×10¹⁴ |
| 600 | 10¹⁹ | −0.264 | −655 | −589 | −681 | −640 | −611 | 2.79×10¹⁵ |
| 600 | 3×10¹⁹ | −0.206 | −560 | −495 | −586 | −546 | −517 | 8.38×10¹⁵ |
| 600 | 10²⁰ | −0.143 | −457 | −393 | −483 | −443 | −414 | 2.80×10¹⁶ |
| 600 | 3×10²⁰ | −0.083 | −363 | −304 | −390 | −351 | −321 | 8.46×10¹⁶ |
| 600 | 10²¹ | −0.007 | −256 | −224 | −286 | −254 | −219 | 3.00×10¹⁷ |
| 900 | 10¹⁷ | −0.732 | +22 | −349 | −357 | −105 | +64 | 1.11×10¹⁴ |
| 900 | 3×10¹⁷ | −0.687 | −444 | −676 | −698 | −539 | −405 | 1.37×10¹⁴ |
| 900 | 10¹⁸ | −0.606 | −775 | −809 | −844 | −796 | −746 | 3.20×10¹⁴ |
| 900 | 3×10¹⁸ | −0.522 | −752 | −748 | −785 | −757 | −725 | 9.17×10¹⁴ |
| 900 | 10¹⁹ | −0.428 | −657 | −648 | −685 | −660 | −630 | 3.04×10¹⁵ |
| 900 | 3×10¹⁹ | −0.343 | −563 | −554 | −591 | −565 | −536 | 9.13×10¹⁵ |
| 900 | 10²⁰ | −0.249 | −459 | −451 | −487 | −462 | −432 | 3.05×10¹⁶ |
| 900 | 3×10²⁰ | −0.160 | −363 | −358 | −391 | −366 | −337 | 9.22×10¹⁶ |
| 900 | 10²¹ | −0.056 | −253 | −260 | −282 | −260 | −230 | 3.16×10¹⁷ |

With four different tenths of the k-points left out of the fit, the mean S at 300 K and 10¹⁹ electrons per cm³ is −501.8, −501.9, −502.7 and −503.3.

### Limits

The error bar on a Seebeck coefficient from the bands alone is its largest change when a tenth of the k-points is left out of the fit. That covers the sampling alone, and not the functional or the model. Spin–orbit coupling is left out of S3, though heavy elements make up much of a band edge in the run that relaxed the cell, so that side's mass is uncertain. No power factor is given for holes. The holes' conductivity mass is over 3 electron masses, so they would go only about an atomic spacing between collisions, and band transport doesn't describe them. No power factor is given for electrons. The electrons' conductivity mass is over 3 electron masses, so they would go only about an atomic spacing between collisions, and band transport doesn't describe them. The holes are so heavy that they may hop, and the Seebeck coefficient of a band then doesn't apply. The electrons are so heavy that they may hop, and the Seebeck coefficient of a band then doesn't apply. The bands are taken as rigid, and as they are at 0 K. Whether the crystal can be doped so far, or survives these temperatures, isn't decided here.
